# Simulated properties of Na5SbO, polymorph S4

The nominal charges in Na5SbO are Na +1, Sb -3 and O -2. A structure search gave the polymorphs and their orderings their names. “The learned potential” is the interatomic potential of that search. Our DFT code, like VASP, is a plane-wave DFT code. These logs supplement a report on the compound, whose other calculations supply the inputs that aren't derived here.

S4, an ordered state, as relaxed in r²SCAN+rVV10 with no U, in fractional coordinates:
P1; a 5.902, b 6.320, c 15.966, α 90.0, β 89.5, γ 90.0
Na 0.534 0.495 0.771
Na 0.030 0.475 0.769
Na 0.517 0.437 0.278
Na 0.022 0.437 0.266
Na 0.231 0.969 0.097
Na 0.721 0.458 0.443
Na 0.726 0.950 0.945
Na 0.935 0.712 0.612
Na 0.124 0.212 0.429
Na 0.147 0.711 0.916
Na 0.517 0.985 0.279
Na 0.228 0.448 0.097
Na 0.718 0.971 0.443
Na 0.344 0.470 0.599
Na 0.343 0.955 0.600
Na 0.724 0.473 0.945
Na 0.534 0.926 0.771
Na 0.030 0.947 0.769
Na 0.649 0.211 0.127
Na 0.022 0.988 0.266
Sb 0.245 0.712 0.423
Sb 0.759 0.711 0.123
Sb 0.808 0.212 0.618
Sb 0.265 0.210 0.919
O 0.269 0.711 0.702
O 0.294 0.211 0.202
O 0.789 0.213 0.340
O 0.798 0.711 0.840
Na has 3 or 4 Sb/O at 2.28–3.60 Å (uncounted ones from 3.49).
By those neighbours, the Na polyhedra share corners, edges and faces with one another and form a three-dimensional network. All the bonds between cations and anions together form a three-dimensional network.

A calculation below may use another cell or other axes, or relax the structure again.

## Charges and bonding of Na5SbO in polymorph S4

It is one ordered structure, in space group P1.

Bader's analysis divides space at the surfaces across which the electron density has no gradient, so that each nucleus has a basin. The basins were found in the density of all electrons, rebuilt from the projector-augmented waves, with the weights of Yu and Trinkle in critic2. The smooth valence density was then added up in them, since a grid can't resolve the cusps at the nuclei.

The cell has 28 atoms, and these vectors in Å, which fix the axes x, y and z and all fractional coordinates: a₁ = (5.9022, -0.0016, 0.0097); a₂ = (0.0000, 6.3199, -0.0020); a₃ = (0.1258, -0.0025, 15.9659). The density is that of r²SCAN+rVV10 in VASP at 600 eV, on a 4×4×2 mesh of k-points, and is tabulated on a grid of 100×108×270 points.

```
       N       E                     dE             d eps       ncg     rms          rms(c)
DAV:   1    -0.215866553284E+03   -0.21587E+03   -0.59342E+00  8432   0.155E+01    0.208E+00
DAV:   2    -0.215704285795E+03    0.16227E+00   -0.55623E-01 10040   0.923E+00    0.857E-01
DAV:   3    -0.215699068400E+03    0.52174E-02   -0.25044E-01 10320   0.251E+00    0.779E-01
DAV:   4    -0.215694083116E+03    0.49853E-02   -0.40879E-02  9168   0.137E+00    0.329E-01
DAV:   5    -0.215689983357E+03    0.40998E-02   -0.25433E-02  8784   0.888E-01    0.328E-01
DAV:   6    -0.215687720375E+03    0.22630E-02   -0.67282E-03  9664   0.526E-01    0.598E-02
DAV:   7    -0.215687463314E+03    0.25706E-03   -0.37683E-03  9536   0.253E-01    0.866E-02
DAV:   8    -0.215687150588E+03    0.31273E-03   -0.31191E-04  6528   0.147E-01    0.321E-02
DAV:   9    -0.215687071448E+03    0.79140E-04   -0.38938E-04  6256   0.887E-02    0.216E-02
DAV:  10    -0.215687047781E+03    0.23667E-04   -0.39895E-05  5264   0.651E-02    0.358E-03
DAV:  11    -0.215687058630E+03   -0.10849E-04   -0.73879E-06  3768   0.444E-02    0.163E-03
DAV:  12    -0.215687065103E+03   -0.64734E-05   -0.38594E-06  3552   0.406E-02
   1 F= -.21568707E+03 E0= -.21568707E+03  d E =-.119557E-17
```

This is critic2's table, with the atoms in order of atomic number. Volumes are in bohr³, each of 0.14818 Å³. The last column has the valence electrons in each basin, and the columns cp, ncp and mult, which label the sites, aren't used. Nor are Pop and Lap, the sums of the whole density and its Laplacian, which the cusps spoil.

```
* Integrated atomic properties
# Integrable properties 1 to 4
# Id   cp   ncp   Name  Z   mult     Volume            Pop             Lap          electrons
  1    1    1      O    8   --   1.55490403E+02  9.64299186E+00  2.42138742E-03  7.63130550E+00
  2    2    2      O    8   --   1.56121169E+02  9.61263111E+00 -8.36590870E-02  7.63099385E+00
  3    3    3      O    8   --   1.55454241E+02  9.69243761E+00  2.14435425E-01  7.63146361E+00
  4    4    4      O    8   --   1.55942433E+02  9.64079866E+00 -1.53357430E-03  7.63093329E+00
  5    5    5      Na   11  --   7.04823808E+01  1.01238099E+01 -4.41462700E-02  6.20845804E+00
  6    6    6      Na   11  --   6.67074924E+01  1.01682650E+01  4.17478842E-03  6.21414782E+00
  7    7    7      Na   11  --   6.87302123E+01  1.02458287E+01 -2.86633722E-03  6.21170717E+00
  8    8    8      Na   11  --   6.86797885E+01  1.02840866E+01  8.39449714E-03  6.21101376E+00
  9    9    9      Na   11  --   7.40336508E+01  1.01829373E+01  1.16591887E-01  6.21904303E+00
  10   10   10     Na   11  --   7.33731178E+01  1.01493004E+01  9.55937080E-03  6.22371690E+00
  11   11   11     Na   11  --   7.39463192E+01  1.01549036E+01  7.56394119E-02  6.21944191E+00
  12   12   12     Na   11  --   7.56793491E+01  1.01825893E+01 -3.03565837E-01  6.21681057E+00
  13   13   13     Na   11  --   7.57904104E+01  1.02077264E+01 -1.14967192E-01  6.21646667E+00
  14   14   14     Na   11  --   7.72889185E+01  1.01498459E+01 -5.71185858E-02  6.21969661E+00
  15   15   15     Na   11  --   6.88027834E+01  1.01464831E+01  7.97876973E-03  6.21191273E+00
  16   16   16     Na   11  --   7.39969899E+01  1.02236104E+01  1.63712468E-02  6.21953422E+00
  17   17   17     Na   11  --   7.33056762E+01  1.02645632E+01 -4.35866902E-03  6.22399408E+00
  18   18   18     Na   11  --   7.36039737E+01  1.01820500E+01  2.81898161E-02  6.22347633E+00
  19   19   19     Na   11  --   7.36198903E+01  1.03046050E+01  4.41255316E-02  6.22343533E+00
  20   20   20     Na   11  --   7.39975581E+01  1.02662835E+01  1.15969067E-01  6.21955005E+00
  21   21   21     Na   11  --   7.04438317E+01  1.01864273E+01  1.94717529E-02  6.20837627E+00
  22   22   22     Na   11  --   6.67072003E+01  1.01835079E+01  7.10115190E-03  6.21430607E+00
  23   23   23     Na   11  --   7.74046151E+01  1.02748039E+01  2.15721008E-01  6.22008880E+00
  24   24   24     Na   11  --   6.86144175E+01  1.02738712E+01  9.27212129E-03  6.21089159E+00
  25   25   25     Sb   51  --   4.83379009E+02  5.16285842E+01  1.36525444E-01  1.72865464E+01
  26   26   26     Sb   51  --   4.91998600E+02  5.60260581E+01 -4.41707269E-01  1.72831425E+01
  27   27   27     Sb   51  --   4.83483882E+02  5.89174143E+01  3.72989237E-02  1.72864066E+01
  28   28   28     Sb   51  --   4.91826111E+02  5.16511233E+01 -1.53187796E-02  1.72831392E+01
------------------------------------------------------------------------------------------------
  Sum                            4.01890442E+03  4.60967538E+02  5.02292131E-12  2.23999999E+02
```

critic2 took 6.4 s, reading the grids included, with 16 threads (Intel(R) Xeon(R) Processor).

The basins hold 224.000 of the cell's 224 valence electrons, and fill 595.54 of its 595.54 Å³. An atom's charge is the valence count that the calculation gives it, less the electrons N in its basin. Its radius is that of a sphere of the basin's volume.

| Site | Atoms | Fractional position | Valence | N | Charge (e) | Volume (Å³) | Radius (Å) |
| --- | --- | --- | --- | --- | --- | --- | --- |
| Na1 | 1 | 0.466 0.495 0.229 | 7 | 6.208 | +0.792 | 10.44 | 1.36 |
| Na2 | 1 | 0.970 0.475 0.231 | 7 | 6.214 | +0.786 | 9.88 | 1.33 |
| Na3 | 1 | 0.483 0.437 0.722 | 7 | 6.212 | +0.788 | 10.18 | 1.34 |
| Na4 | 1 | 0.978 0.437 0.734 | 7 | 6.211 | +0.789 | 10.18 | 1.34 |
| Na5 | 1 | 0.769 0.969 0.903 | 7 | 6.219 | +0.781 | 10.97 | 1.38 |
| Na6 | 1 | 0.279 0.458 0.557 | 7 | 6.224 | +0.776 | 10.87 | 1.37 |
| Na7 | 1 | 0.274 0.950 0.055 | 7 | 6.219 | +0.781 | 10.96 | 1.38 |
| Na8 | 1 | 0.065 0.712 0.388 | 7 | 6.217 | +0.783 | 11.21 | 1.39 |
| Na9 | 1 | 0.876 0.212 0.571 | 7 | 6.216 | +0.784 | 11.23 | 1.39 |
| Na10 | 1 | 0.853 0.711 0.084 | 7 | 6.220 | +0.780 | 11.45 | 1.40 |
| Na11 | 1 | 0.483 0.985 0.721 | 7 | 6.212 | +0.788 | 10.20 | 1.35 |
| Na12 | 1 | 0.772 0.448 0.903 | 7 | 6.220 | +0.780 | 10.97 | 1.38 |
| Na13 | 1 | 0.282 0.971 0.557 | 7 | 6.224 | +0.776 | 10.86 | 1.37 |
| Na14 | 1 | 0.656 0.470 0.401 | 7 | 6.223 | +0.777 | 10.91 | 1.38 |
| Na15 | 1 | 0.657 0.955 0.400 | 7 | 6.223 | +0.777 | 10.91 | 1.38 |
| Na16 | 1 | 0.276 0.473 0.055 | 7 | 6.220 | +0.780 | 10.97 | 1.38 |
| Na17 | 1 | 0.466 0.926 0.229 | 7 | 6.208 | +0.792 | 10.44 | 1.36 |
| Na18 | 1 | 0.970 0.947 0.231 | 7 | 6.214 | +0.786 | 9.88 | 1.33 |
| Na19 | 1 | 0.351 0.211 0.873 | 7 | 6.220 | +0.780 | 11.47 | 1.40 |
| Na20 | 1 | 0.978 0.988 0.734 | 7 | 6.211 | +0.789 | 10.17 | 1.34 |
| Sb1 | 1 | 0.755 0.712 0.577 | 15 | 17.287 | -2.287 | 71.63 | 2.58 |
| Sb2 | 1 | 0.241 0.711 0.877 | 15 | 17.283 | -2.283 | 72.91 | 2.59 |
| Sb3 | 1 | 0.192 0.212 0.382 | 15 | 17.286 | -2.286 | 71.64 | 2.58 |
| Sb4 | 1 | 0.735 0.210 0.081 | 15 | 17.283 | -2.283 | 72.88 | 2.59 |
| O1 | 1 | 0.731 0.711 0.298 | 6 | 7.631 | -1.631 | 23.04 | 1.77 |
| O2 | 1 | 0.706 0.211 0.798 | 6 | 7.631 | -1.631 | 23.13 | 1.77 |
| O3 | 1 | 0.211 0.213 0.660 | 6 | 7.631 | -1.631 | 23.04 | 1.77 |
| O4 | 1 | 0.202 0.711 0.160 | 6 | 7.631 | -1.631 | 23.11 | 1.77 |

For an error bar the charges were found again in r²SCAN with lighter settings: 500 eV, a 2×2×1 mesh, a grid of 90×90×240 points and no rVV10.

```
* Integrated atomic properties
# Integrable properties 1 to 4
# Id   cp   ncp   Name  Z   mult     Volume            Pop             Lap          electrons
  1    1    1      O    8   --   1.55109128E+02  9.63058492E+00 -1.07516547E-01  7.62700181E+00
  2    2    2      O    8   --   1.56055062E+02  9.60711875E+00  3.72672898E-03  7.62702669E+00
  3    3    3      O    8   --   1.55010061E+02  9.65187478E+00 -1.49485354E-01  7.62701388E+00
  4    4    4      O    8   --   1.55841995E+02  9.63443953E+00 -2.84459798E-02  7.62697816E+00
  5    5    5      Na   11  --   7.06469307E+01  1.02133155E+01 -8.63030400E-03  6.20746354E+00
  6    6    6      Na   11  --   6.67532040E+01  1.00960846E+01  3.03343745E-03  6.21292751E+00
  7    7    7      Na   11  --   6.88207734E+01  1.00800666E+01  1.43844730E-02  6.21047261E+00
  8    8    8      Na   11  --   6.87810496E+01  1.02737876E+01  5.97065846E-02  6.20985723E+00
  9    9    9      Na   11  --   7.39023092E+01  1.01823584E+01 -8.19568649E-02  6.21382995E+00
  10   10   10     Na   11  --   7.32330945E+01  1.03474581E+01  4.57726864E-02  6.21837363E+00
  11   11   11     Na   11  --   7.38410608E+01  1.00670097E+01 -4.82838022E-05  6.21430685E+00
  12   12   12     Na   11  --   7.48886140E+01  1.05805703E+01  1.60667702E-01  6.20989583E+00
  13   13   13     Na   11  --   7.50661225E+01  1.05795635E+01  3.32925676E-01  6.20974004E+00
  14   14   14     Na   11  --   7.63839994E+01  1.04455041E+01  4.13661278E-01  6.21177454E+00
  15   15   15     Na   11  --   6.88864882E+01  1.01044989E+01  1.74668306E-02  6.21062456E+00
  16   16   16     Na   11  --   7.38789067E+01  1.01119192E+01 -6.23061390E-02  6.21439951E+00
  17   17   17     Na   11  --   7.31956028E+01  1.00499312E+01  9.90173784E-06  6.21890782E+00
  18   18   18     Na   11  --   7.34732527E+01  1.03410017E+01  2.66852091E-02  6.21832303E+00
  19   19   19     Na   11  --   7.34869526E+01  1.07541199E+01  2.18817613E-02  6.21827119E+00
  20   20   20     Na   11  --   7.39009427E+01  1.01020052E+01  6.45929896E-03  6.21450936E+00
  21   21   21     Na   11  --   7.06132372E+01  1.02482813E+01  2.85597225E-03  6.20743463E+00
  22   22   22     Na   11  --   6.67469133E+01  1.00926187E+01 -1.64599725E-04  6.21302970E+00
  23   23   23     Na   11  --   7.64533884E+01  1.01315695E+01  3.69892729E-01  6.21213008E+00
  24   24   24     Na   11  --   6.87204303E+01  1.07474556E+01  5.77774264E-02  6.20978044E+00
  25   25   25     Sb   51  --   4.84468023E+02  5.25508137E+01 -4.04749890E-01  1.73101360E+01
  26   26   26     Sb   51  --   4.93214609E+02  5.17578695E+01 -2.13025986E-01  1.73083037E+01
  27   27   27     Sb   51  --   4.84604925E+02  5.22181276E+01  9.56186975E-04  1.73096348E+01
  28   28   28     Sb   51  --   4.92927348E+02  5.20476716E+01 -4.81533933E-01  1.73078459E+01
------------------------------------------------------------------------------------------------
  Sum                            4.01890442E+03  4.52647620E+02 -1.47179491E-11  2.23999993E+02
```

critic2 took 5.7 s, reading the grids included, with 16 threads (Intel(R) Xeon(R) Processor).

Then they were found with those settings in the hybrid HSE06.

```
       N       E                     dE             d eps       ncg     rms          rms(c)
DAV:   1    -0.978723079864E+02   -0.97872E+02   -0.23360E+00  1515   0.814E+00    0.590E-01
DAV:   2    -0.979076049554E+02   -0.35297E-01   -0.29719E-01  1935   0.314E+00    0.500E-01
DAV:   3    -0.979058443053E+02    0.17607E-02   -0.72905E-03  1260   0.563E-01    0.359E-01
DAV:   4    -0.979039997034E+02    0.18446E-02   -0.13177E-03   960   0.354E-01    0.260E-01
DAV:   5    -0.979032507159E+02    0.74899E-03   -0.12487E-03   960   0.456E-01    0.191E-01
DAV:   6    -0.979029802653E+02    0.27045E-03   -0.65402E-04   720   0.411E-01    0.141E-01
DAV:   7    -0.979028674597E+02    0.11281E-03   -0.45237E-04   675   0.493E-01    0.105E-01
DAV:   8    -0.979028291655E+02    0.38294E-04   -0.45347E-04   675   0.380E-01    0.776E-02
DAV:   9    -0.979028258133E+02    0.33523E-05   -0.35726E-04   630   0.442E-01    0.570E-02
DAV:  10    -0.979028369062E+02   -0.11093E-04   -0.31504E-04   630   0.348E-01    0.421E-02
DAV:  11    -0.979028525140E+02   -0.15608E-04   -0.23842E-04   630   0.356E-01    0.310E-02
DAV:  12    -0.979028726772E+02   -0.20163E-04   -0.24458E-04   660   0.271E-01    0.229E-02
DAV:  13    -0.979028861880E+02   -0.13511E-04   -0.13773E-04   630   0.279E-01    0.176E-02
DAV:  14    -0.979028978600E+02   -0.11672E-04   -0.12042E-04   630   0.197E-01
   1 F= -.97902898E+02 E0= -.97902898E+02  d E =-.388383E-18
```

```
* Integrated atomic properties
# Integrable properties 1 to 4
# Id   cp   ncp   Name  Z   mult     Volume            Pop             Lap          electrons
  1    1    1      O    8   --   1.53918224E+02  9.62774647E+00 -8.19599762E-02  7.62406401E+00
  2    2    2      O    8   --   1.54806217E+02  9.60418250E+00  9.82888182E-03  7.62401206E+00
  3    3    3      O    8   --   1.53846830E+02  9.64914210E+00 -1.23384312E-01  7.62418538E+00
  4    4    4      O    8   --   1.54622123E+02  9.63148089E+00 -2.05831994E-02  7.62395624E+00
  5    5    5      Na   11  --   7.09740436E+01  1.02187360E+01 -4.46662781E-03  6.21270142E+00
  6    6    6      Na   11  --   6.70977416E+01  1.01026407E+01 -1.60021198E-03  6.21924857E+00
  7    7    7      Na   11  --   6.91629944E+01  1.00861311E+01  1.91609370E-02  6.21632284E+00
  8    8    8      Na   11  --   6.91224171E+01  1.02797667E+01  6.48883715E-02  6.21562711E+00
  9    9    9      Na   11  --   7.43407947E+01  1.01910021E+01 -9.22062500E-02  6.22225128E+00
  10   10   10     Na   11  --   7.36703176E+01  1.03562452E+01  1.71855360E-02  6.22690817E+00
  11   11   11     Na   11  --   7.42952749E+01  1.00758841E+01  7.06127930E-04  6.22294744E+00
  12   12   12     Na   11  --   7.51997945E+01  1.05882296E+01  2.82839365E-01  6.21734326E+00
  13   13   13     Na   11  --   7.53771089E+01  1.05871909E+01  4.31885111E-01  6.21715978E+00
  14   14   14     Na   11  --   7.66004926E+01  1.04522214E+01  4.81262189E-01  6.21832999E+00
  15   15   15     Na   11  --   6.92318374E+01  1.01105973E+01  2.47389114E-02  6.21650994E+00
  16   16   16     Na   11  --   7.43294436E+01  1.01206838E+01 -5.07812267E-02  6.22294351E+00
  17   17   17     Na   11  --   7.36372435E+01  1.00587304E+01 -7.79546666E-03  6.22746500E+00
  18   18   18     Na   11  --   7.39158008E+01  1.03498396E+01  3.56705495E-02  6.22690241E+00
  19   19   19     Na   11  --   7.39219956E+01  1.07629111E+01  4.96428636E-02  6.22678936E+00
  20   20   20     Na   11  --   7.43548638E+01  1.01108564E+01  5.31157695E-03  6.22312854E+00
  21   21   21     Na   11  --   7.09399551E+01  1.02536813E+01  6.40921828E-03  6.21265124E+00
  22   22   22     Na   11  --   6.70916051E+01  1.00991823E+01 -5.57140265E-03  6.21935830E+00
  23   23   23     Na   11  --   7.66522628E+01  1.01380888E+01  3.50761280E-01  6.21850405E+00
  24   24   24     Na   11  --   6.90513025E+01  1.07533473E+01  6.39272126E-02  6.21545233E+00
  25   25   25     Sb   51  --   4.83802274E+02  5.25168469E+01 -5.12833383E-01  1.72771235E+01
  26   26   26     Sb   51  --   4.92658759E+02  5.17245593E+01 -2.18662528E-01  1.72761265E+01
  27   27   27     Sb   51  --   4.83903075E+02  5.21840066E+01 -1.57646010E-01  1.72764849E+01
  28   28   28     Sb   51  --   4.92379631E+02  5.20141979E+01 -5.66727537E-01  1.72754959E+01
------------------------------------------------------------------------------------------------
  Sum                            4.01890442E+03  4.52648129E+02 -6.67199629E-12  2.23999993E+02
```

The error bar is the root of the sum of the squares of the two changes in each element's mean. It covers the settings and the choice between these two functionals, and not the choice of how to divide space.

| Element | First run (e) | Lighter settings (e) | HSE06 (e) | ± |
| --- | --- | --- | --- | --- |
| Na | +0.783 | +0.787 | +0.780 | 0.008 |
| Sb | -2.285 | -2.309 | -2.276 | 0.041 |
| O | -1.631 | -1.627 | -1.624 | 0.005 |

Hirshfeld's rule divides space otherwise. It shares the density at each point among the atoms in proportion to their free, neutral densities, and usually gives smaller charges. Here it was applied to the smooth valence density of the first run.

```
* Integrated atomic properties
# Integrable properties 1 to 4
# Id   cp   ncp   Name  Z   mult     Volume            Pop             Lap          electrons
  1    1    1      O    8   --   7.30076567E+01  8.60893344E+00 -2.16139582E+00  6.60053733E+00
  2    2    2      O    8   --   7.31737133E+01  8.58162038E+00 -2.15354555E+00  6.60325271E+00
  3    3    3      O    8   --   7.30268245E+01  8.65828012E+00 -2.16399032E+00  6.60059476E+00
  4    4    4      O    8   --   7.30852546E+01  8.60985646E+00 -2.15431121E+00  6.60326114E+00
  5    5    5      Na   11  --   1.33354070E+02  1.07129740E+01  7.96710241E-01  6.79478683E+00
  6    6    6      Na   11  --   1.26953132E+02  1.07741206E+01  8.09591504E-01  6.81638714E+00
  7    7    7      Na   11  --   1.30190512E+02  1.08428295E+01  8.05194105E-01  6.80550128E+00
  8    8    8      Na   11  --   1.30226743E+02  1.08821816E+01  8.03910269E-01  6.80589201E+00
  9    9    9      Na   11  --   1.42906116E+02  1.07886029E+01  5.96919959E-01  6.82131457E+00
  10   10   10     Na   11  --   1.39088593E+02  1.07503970E+01  6.00567701E-01  6.82124788E+00
  11   11   11     Na   11  --   1.42878323E+02  1.07608726E+01  5.93913472E-01  6.82198926E+00
  12   12   12     Na   11  --   1.36176129E+02  1.07660254E+01  6.07578620E-01  6.79691786E+00
  13   13   13     Na   11  --   1.36535317E+02  1.07915770E+01  6.06842151E-01  6.79700051E+00
  14   14   14     Na   11  --   1.37626096E+02  1.07198926E+01  6.24965567E-01  6.78662412E+00
  15   15   15     Na   11  --   1.30214039E+02  1.07430339E+01  8.02564068E-01  6.80525531E+00
  16   16   16     Na   11  --   1.42820144E+02  1.08290800E+01  5.96645832E-01  6.82159476E+00
  17   17   17     Na   11  --   1.39002838E+02  1.08657227E+01  6.00672962E-01  6.82157117E+00
  18   18   18     Na   11  --   1.39764546E+02  1.07830367E+01  5.97712406E-01  6.82092460E+00
  19   19   19     Na   11  --   1.39746566E+02  1.09054286E+01  5.98378635E-01  6.82072543E+00
  20   20   20     Na   11  --   1.42920014E+02  1.08719044E+01  5.93957205E-01  6.82175503E+00
  21   21   21     Na   11  --   1.33315319E+02  1.07757593E+01  7.98003367E-01  6.79487079E+00
  22   22   22     Na   11  --   1.26907324E+02  1.07892301E+01  8.09743627E-01  6.81640742E+00
  23   23   23     Na   11  --   1.37801843E+02  1.08447835E+01  6.25216264E-01  6.78692750E+00
  24   24   24     Na   11  --   1.30173520E+02  1.08722694E+01  8.06841006E-01  6.80607522E+00
  25   25   25     Sb   51  --   2.50754817E+02  4.96776601E+01 -1.26887372E+00  1.53491105E+01
  26   26   26     Sb   51  --   2.53575047E+02  5.40832460E+01 -1.26132689E+00  1.53534910E+01
  27   27   27     Sb   51  --   2.50431983E+02  5.69687473E+01 -1.26725181E+00  1.53512833E+01
  28   28   28     Sb   51  --   2.53247942E+02  4.97094722E+01 -1.24523363E+00  1.53546995E+01
------------------------------------------------------------------------------------------------
  Sum                            4.01890442E+03  4.60967538E+02  1.01840314E-10  2.23999999E+02
```

critic2 took 23.5 s, reading the grids included, with 16 threads (Intel(R) Xeon(R) Processor).

| Element | Valence | Mean N | Hirshfeld charge (e) | Bader charge (e) |
| --- | --- | --- | --- | --- |
| Na | 7 | 6.809 | +0.191 | +0.783 |
| Sb | 15 | 15.352 | -0.352 | -2.285 |
| O | 6 | 6.602 | -0.602 | -1.631 |

The nominal charges are oxidation states that were assumed with the composition, and not calculated, so they need not be this structure's. Against them the mean Bader charges are Na +0.78 for +1 (78%), Sb -2.28 for -3 (76%) and O -1.63 for -2 (82%).

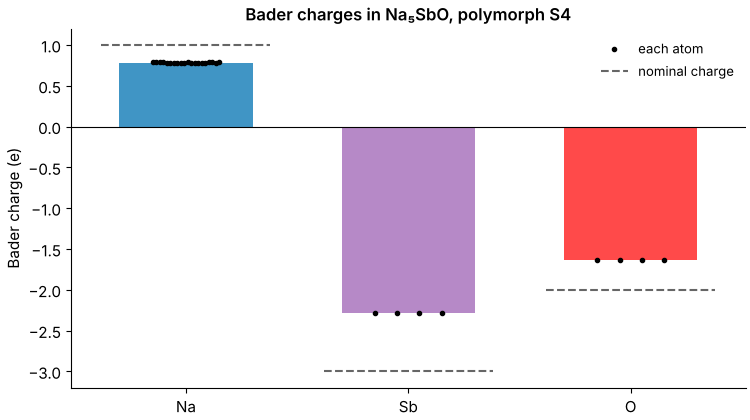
The Bader charge of each atom (dots) and each element's mean (bars), with the assumed nominal charges (dashed).

Neighbours are pairs with no third atom in the sphere that they span, and within 1.2 times either atom's nearest distance, with each distance scaled by the two covalent radii. A contact with under a fifth of the density of the densest one between the same elements is left out, as is one whose line dips twice. Along each pair's straight line the density of all electrons was interpolated, and its least value found. That lies close to the bond critical point of an unbent bond. It is low where closed shells touch, and higher where electrons are shared. Its place divides the distance into two radii.

| Pair | Distance (Å) | In the cell | Least density (e/Å³) | First radius (Å) | Second radius (Å) |
| --- | --- | --- | --- | --- | --- |
| Na14–O1 | 2.281 | 1 | 0.182 | 1.03 | 1.25 |
| Na15–O1 | 2.281 | 1 | 0.182 | 1.03 | 1.25 |
| Na13–O3 | 2.282 | 1 | 0.182 | 1.03 | 1.26 |
| Na6–O3 | 2.287 | 1 | 0.180 | 1.03 | 1.26 |
| Na16–O4 | 2.289 | 1 | 0.178 | 1.03 | 1.26 |
| Na7–O4 | 2.292 | 1 | 0.177 | 1.03 | 1.26 |
| Na12–O2 | 2.293 | 1 | 0.177 | 1.03 | 1.26 |
| Na20–O3 | 2.294 | 1 | 0.176 | 1.03 | 1.26 |
| Na3–O2 | 2.296 | 1 | 0.176 | 1.03 | 1.26 |
| Na4–O3 | 2.297 | 1 | 0.175 | 1.03 | 1.26 |
| Na11–O2 | 2.298 | 1 | 0.175 | 1.03 | 1.26 |
| Na5–O2 | 2.299 | 1 | 0.174 | 1.03 | 1.26 |
| Na2–O1 | 2.308 | 1 | 0.170 | 1.04 | 1.27 |
| Na18–O1 | 2.308 | 1 | 0.170 | 1.04 | 1.27 |
| Na2–O4 | 2.313 | 1 | 0.169 | 1.04 | 1.27 |
| Na18–O4 | 2.314 | 1 | 0.169 | 1.04 | 1.27 |
| Na17–O4 | 2.344 | 1 | 0.159 | 1.03 | 1.31 |
| Na1–O4 | 2.348 | 1 | 0.157 | 1.03 | 1.31 |
| Na17–O1 | 2.353 | 1 | 0.156 | 1.04 | 1.32 |
| Na1–O1 | 2.354 | 1 | 0.155 | 1.04 | 1.32 |
| Na20–O2 | 2.361 | 1 | 0.152 | 1.04 | 1.32 |
| Na3–O3 | 2.364 | 1 | 0.152 | 1.04 | 1.32 |
| Na4–O2 | 2.373 | 1 | 0.149 | 1.04 | 1.33 |
| Na11–O3 | 2.373 | 1 | 0.149 | 1.04 | 1.33 |
| Na19–O2 | 2.405 | 1 | 0.144 | 1.06 | 1.35 |
| Na10–O4 | 2.410 | 1 | 0.142 | 1.06 | 1.35 |
| Na9–O3 | 2.449 | 1 | 0.131 | 1.08 | 1.37 |
| Na8–O1 | 2.457 | 1 | 0.130 | 1.08 | 1.38 |
| Na14–Sb3 | 3.204 | 1 | 0.082 | 1.19 | 2.02 |
| Na16–Sb4 | 3.206 | 1 | 0.081 | 1.19 | 2.02 |
| Na15–Sb3 | 3.207 | 1 | 0.082 | 1.19 | 2.02 |
| Na7–Sb4 | 3.209 | 1 | 0.080 | 1.19 | 2.02 |
| Na12–Sb4 | 3.212 | 1 | 0.079 | 1.19 | 2.02 |
| Na2–Sb3 | 3.215 | 1 | 0.079 | 1.19 | 2.03 |
| Na18–Sb3 | 3.219 | 1 | 0.079 | 1.19 | 2.03 |
| Na19–Sb2 | 3.225 | 1 | 0.081 | 1.19 | 2.03 |
| Na7–Sb2 | 3.227 | 1 | 0.077 | 1.19 | 2.03 |
| Na13–Sb3 | 3.227 | 1 | 0.079 | 1.19 | 2.03 |
| Na19–Sb2 | 3.228 | 1 | 0.081 | 1.19 | 2.03 |
| Na16–Sb2 | 3.229 | 1 | 0.077 | 1.19 | 2.03 |
| Na5–Sb4 | 3.233 | 1 | 0.076 | 1.20 | 2.04 |
| Na10–Sb4 | 3.235 | 1 | 0.080 | 1.20 | 2.04 |
| Na10–Sb4 | 3.236 | 1 | 0.080 | 1.20 | 2.04 |
| Na9–Sb1 | 3.240 | 1 | 0.077 | 1.20 | 2.04 |
| Na9–Sb1 | 3.241 | 1 | 0.077 | 1.20 | 2.04 |
| Na18–Sb4 | 3.242 | 1 | 0.076 | 1.20 | 2.04 |
| Na2–Sb4 | 3.246 | 1 | 0.076 | 1.20 | 2.04 |
| Na8–Sb3 | 3.247 | 1 | 0.077 | 1.20 | 2.05 |
| Na6–Sb3 | 3.249 | 1 | 0.077 | 1.20 | 2.05 |
| Na8–Sb3 | 3.249 | 1 | 0.077 | 1.20 | 2.05 |
| Na6–Sb1 | 3.251 | 1 | 0.077 | 1.20 | 2.05 |
| Na5–Sb2 | 3.253 | 1 | 0.076 | 1.20 | 2.05 |
| Na12–Sb2 | 3.253 | 1 | 0.076 | 1.20 | 2.05 |
| Na13–Sb1 | 3.254 | 1 | 0.077 | 1.20 | 2.05 |
| Na14–Sb1 | 3.257 | 1 | 0.076 | 1.21 | 2.05 |
| Na15–Sb1 | 3.266 | 1 | 0.075 | 1.21 | 2.06 |
| Na4–Sb2 | 3.273 | 1 | 0.075 | 1.21 | 2.06 |
| Na20–Sb2 | 3.285 | 1 | 0.073 | 1.22 | 2.07 |
| Na11–Sb1 | 3.289 | 1 | 0.073 | 1.22 | 2.07 |
| Na3–Sb1 | 3.304 | 1 | 0.072 | 1.22 | 2.08 |
| Na3–Sb2 | 3.335 | 1 | 0.067 | 1.23 | 2.10 |
| Na4–Sb1 | 3.340 | 1 | 0.066 | 1.24 | 2.10 |
| Na20–Sb1 | 3.340 | 1 | 0.066 | 1.24 | 2.10 |
| Na11–Sb2 | 3.342 | 1 | 0.067 | 1.20 | 2.14 |
| Na17–Sb4 | 3.356 | 1 | 0.067 | 1.21 | 2.15 |
| Na1–Sb4 | 3.360 | 1 | 0.066 | 1.21 | 2.15 |
| Na1–Sb3 | 3.425 | 1 | 0.061 | 1.23 | 2.19 |
| Na17–Sb3 | 3.434 | 1 | 0.060 | 1.24 | 2.20 |
| Na6–Sb1 | 3.500 | 1 | 0.053 | 1.26 | 2.24 |
| Na8–Sb1 | 3.507 | 1 | 0.054 | 1.26 | 2.24 |
| Na13–Sb1 | 3.526 | 1 | 0.051 | 1.27 | 2.26 |
| Na9–Sb3 | 3.533 | 1 | 0.053 | 1.27 | 2.26 |
| Na5–Sb2 | 3.540 | 1 | 0.050 | 1.27 | 2.27 |
| Na15–Sb3 | 3.557 | 1 | 0.050 | 1.28 | 2.28 |
| Na14–Sb3 | 3.569 | 1 | 0.049 | 1.28 | 2.28 |
| Na12–Sb2 | 3.576 | 1 | 0.048 | 1.29 | 2.29 |
| Na7–Sb4 | 3.602 | 1 | 0.046 | 1.30 | 2.31 |
| Na16–Sb4 | 3.616 | 1 | 0.045 | 1.30 | 2.31 |
| Na1–Na17 | 2.722 | 1 | 0.043 | 1.36 | 1.36 |
| Na20–Na4 | 2.835 | 1 | 0.045 | 1.42 | 1.42 |
| Na13–Na9 | 2.847 | 1 | 0.038 | 1.42 | 1.42 |
| Na6–Na9 | 2.849 | 1 | 0.038 | 1.42 | 1.42 |
| Na11–Na3 | 2.857 | 1 | 0.046 | 1.43 | 1.43 |
| Na15–Na8 | 2.863 | 1 | 0.038 | 1.43 | 1.43 |
| Na14–Na8 | 2.865 | 1 | 0.038 | 1.43 | 1.43 |
| Na10–Na2 | 2.878 | 1 | 0.038 | 1.44 | 1.44 |
| Na10–Na18 | 2.879 | 1 | 0.038 | 1.44 | 1.44 |
| Na11–Na13 | 2.897 | 1 | 0.040 | 1.45 | 1.45 |
| Na3–Na6 | 2.902 | 1 | 0.040 | 1.45 | 1.45 |
| Na19–Na3 | 2.907 | 1 | 0.039 | 1.45 | 1.45 |
| Na11–Na19 | 2.913 | 1 | 0.039 | 1.46 | 1.46 |
| Na1–Na2 | 2.929 | 1 | 0.039 | 1.46 | 1.46 |
| Na3–Na4 | 2.929 | 1 | 0.039 | 1.46 | 1.46 |
| Na17–Na18 | 2.929 | 1 | 0.039 | 1.46 | 1.46 |
| Na11–Na20 | 2.932 | 1 | 0.039 | 1.47 | 1.47 |
| Na19–Na5 | 2.941 | 1 | 0.038 | 1.47 | 1.47 |
| Na10–Na7 | 2.944 | 1 | 0.038 | 1.47 | 1.47 |
| Na12–Na19 | 2.944 | 1 | 0.038 | 1.47 | 1.47 |
| Na10–Na16 | 2.949 | 1 | 0.038 | 1.47 | 1.47 |
| Na12–Na4 | 2.956 | 1 | 0.039 | 1.48 | 1.48 |
| Na20–Na5 | 2.957 | 1 | 0.039 | 1.48 | 1.48 |
| Na1–Na14 | 2.973 | 1 | 0.040 | 1.49 | 1.49 |
| Na15–Na17 | 2.973 | 1 | 0.040 | 1.49 | 1.49 |
| Na2–Na8 | 2.975 | 1 | 0.037 | 1.49 | 1.49 |
| Na18–Na8 | 2.975 | 1 | 0.037 | 1.49 | 1.49 |
| Na1–Na2 | 2.979 | 1 | 0.040 | 1.49 | 1.49 |
| Na17–Na18 | 2.980 | 1 | 0.040 | 1.49 | 1.49 |
| Na11–Na20 | 2.983 | 1 | 0.040 | 1.49 | 1.49 |
| Na18–Na2 | 2.983 | 1 | 0.051 | 1.49 | 1.49 |
| Na3–Na4 | 2.986 | 1 | 0.040 | 1.49 | 1.49 |
| Na1–Na16 | 3.001 | 1 | 0.041 | 1.50 | 1.50 |
| Na17–Na7 | 3.003 | 1 | 0.041 | 1.50 | 1.50 |
| Na16–Na7 | 3.017 | 1 | 0.044 | 1.51 | 1.51 |
| Na12–Na5 | 3.027 | 1 | 0.044 | 1.51 | 1.51 |
| Na20–Na9 | 3.027 | 1 | 0.037 | 1.51 | 1.51 |
| Na4–Na9 | 3.030 | 1 | 0.037 | 1.51 | 1.51 |
| Na14–Na15 | 3.065 | 1 | 0.047 | 1.53 | 1.53 |
| Na13–Na6 | 3.074 | 1 | 0.047 | 1.54 | 1.54 |
| Na13–Na6 | 3.245 | 1 | 0.027 | 1.62 | 1.62 |
| Na14–Na15 | 3.255 | 1 | 0.027 | 1.63 | 1.63 |
| Na12–Na5 | 3.293 | 1 | 0.026 | 1.65 | 1.65 |
| Na16–Na7 | 3.303 | 1 | 0.027 | 1.65 | 1.65 |
| Na13–Na15 | 3.326 | 1 | 0.031 | 1.66 | 1.66 |
| Na14–Na6 | 3.333 | 1 | 0.031 | 1.67 | 1.67 |
| Na18–Na2 | 3.337 | 1 | 0.028 | 1.67 | 1.67 |
| Na10–Na12 | 3.358 | 1 | 0.026 | 1.68 | 1.68 |
| Na10–Na5 | 3.361 | 1 | 0.026 | 1.68 | 1.68 |
| Na19–Na7 | 3.372 | 1 | 0.026 | 1.69 | 1.69 |
| Na16–Na19 | 3.373 | 1 | 0.026 | 1.69 | 1.69 |
| Na6–Na8 | 3.398 | 1 | 0.026 | 1.70 | 1.70 |
| Na13–Na8 | 3.409 | 1 | 0.026 | 1.70 | 1.70 |
| Na19–Na20 | 3.444 | 1 | 0.025 | 1.65 | 1.79 |
| Na19–Na4 | 3.454 | 1 | 0.025 | 1.66 | 1.80 |

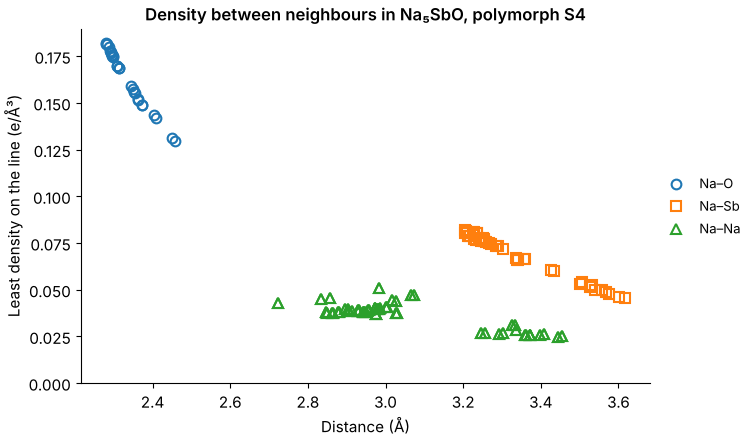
The least electron density on the straight line between each pair of neighbours, against their distance.

This is the density in e/Å³ along the densest contact of each pair of elements, against the share of the way from the first atom to the second.

| Share | Na–O, 2.28 Å | Na–Sb, 3.20 Å | Na–Na, 2.98 Å |
| --- | --- | --- | --- |
| 0.15 | 11.8 | 4.1 | 5.3 |
| 0.20 | 4.95 | 1.17 | 1.63 |
| 0.25 | 2.01 | 0.355 | 0.517 |
| 0.30 | 0.833 | 0.136 | 0.185 |
| 0.35 | 0.378 | 0.0846 | 0.0864 |
| 0.40 | 0.216 | 0.0865 | 0.0588 |
| 0.45 | 0.182 | 0.108 | 0.0522 |
| 0.50 | 0.219 | 0.144 | 0.0509 |
| 0.55 | 0.313 | 0.198 | 0.0522 |
| 0.60 | 0.481 | 0.276 | 0.0589 |
| 0.65 | 0.775 | 0.402 | 0.0865 |
| 0.70 | 1.29 | 0.655 | 0.185 |
| 0.75 | 2.17 | 1.39 | 0.517 |
| 0.80 | 3.58 | 4.19 | 1.63 |
| 0.85 | 5.55 | 14.4 | 5.3 |

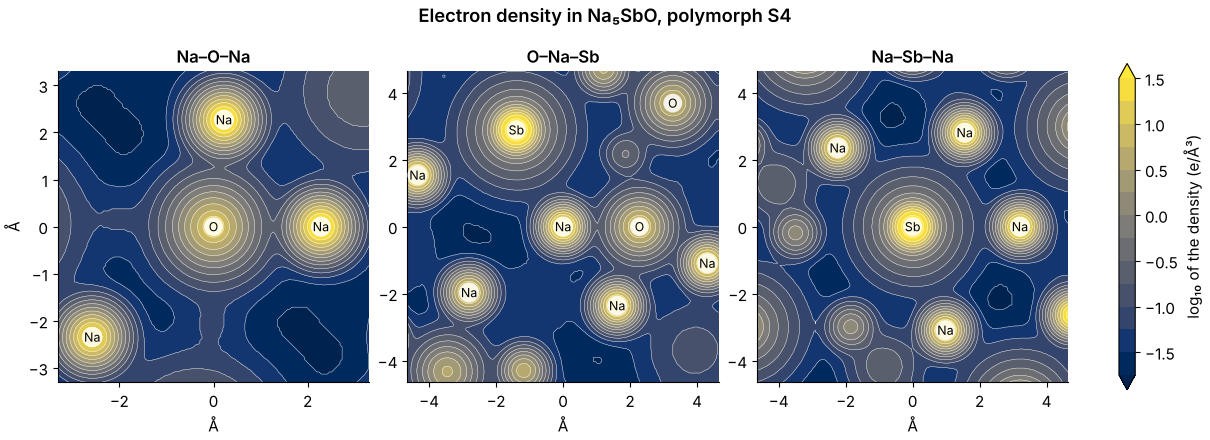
The density of all electrons in planes through Na–O–Na, O–Na–Sb and Na–Sb–Na, with contours a quarter of a decade apart. Atoms within 0.35 Å of a plane are labelled.

The electron localisation function, ELF, is near 1 where electrons pair, 0.5 in a uniform gas, and near 0 between closed shells. It was found from the smooth valence orbitals on a grid of 36×40×96 points, so it is only qualitative near a nucleus, and means nothing inside the cores. These are its values along the same lines.

| Share | Na–O | Na–Sb | Na–Na |
| --- | --- | --- | --- |
| 0.25 | 0.30 | 0.20 | 0.27 |
| 0.30 | 0.27 | 0.04 | 0.09 |
| 0.35 | 0.12 | 0.03 | 0.01 |
| 0.40 | 0.04 | 0.16 | 0.02 |
| 0.45 | 0.04 | 0.50 | 0.03 |
| 0.50 | 0.19 | 0.69 | 0.03 |
| 0.55 | 0.49 | 0.71 | 0.03 |
| 0.60 | 0.70 | 0.63 | 0.02 |
| 0.65 | 0.79 | 0.52 | 0.01 |
| 0.70 | 0.83 | 0.48 | 0.08 |
| 0.75 | 0.84 | 0.41 | 0.27 |

| Pair | Mean ELF where the density is least |
| --- | --- |
| Na–O | 0.04 |
| Na–Sb | 0.05 |
| Na–Na | 0.04 |

Its maxima above 0.6 that lie over 0.45 Å from every nucleus mark bonding pairs, lone pairs, or the closed outer shell of an anion or a cation. One this close to a heavy atom can lie inside its core. In a void with almost no density the function is unreliable. Those over 0.5 Å beyond the nearest atom's covalent radius aren't listed. This is the highest beside each site.

| Nearest site | ELF | Fractional position | Distance (Å) | Next nearest | Its distance (Å) |
| --- | --- | --- | --- | --- | --- |
| O3 | 0.84 | 0.250 0.300 0.656 | 0.60 | Na6 | 1.87 |
| O2 | 0.84 | 0.750 0.125 0.792 | 0.61 | Na20 | 1.84 |
| O1 | 0.84 | 0.694 0.800 0.292 | 0.61 | Na17 | 1.87 |
| O4 | 0.84 | 0.250 0.625 0.156 | 0.61 | Na16 | 1.88 |
| Sb1 | 0.76 | 0.750 0.925 0.625 | 1.55 | Na9 | 2.14 |
| Sb2 | 0.76 | 0.250 0.500 0.823 | 1.59 | Na19 | 2.09 |
| Sb3 | 0.76 | 0.194 0.425 0.333 | 1.56 | Na2 | 2.13 |
| Sb4 | 0.76 | 0.722 0.000 0.135 | 1.59 | Na10 | 2.15 |

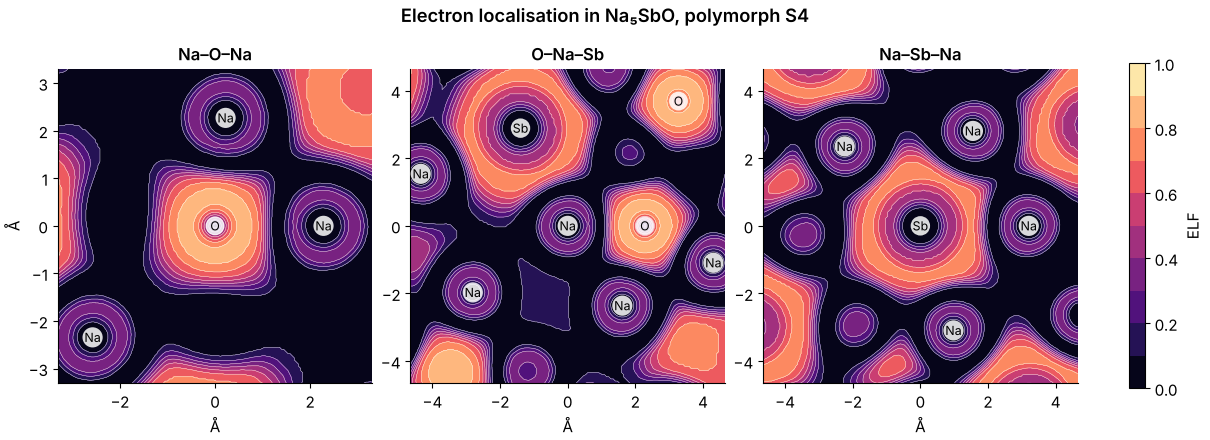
The electron localisation function of the valence electrons in planes through Na–O–Na, O–Na–Sb and Na–Sb–Na. Atoms within 0.35 Å of a plane are labelled, and values inside their cores mean nothing. Any specks or ragged edges where the density is low are numerical noise.

VASP averages an electron's electrostatic energy in the smooth density over a small sphere round each nucleus. Between atoms of one element, a lower energy tends to bind the core electrons more tightly. It isn't a core level, which also feels exchange and correlation, and the true shape of the atom's own shells inside its sphere. So calculated core levels can split by more or less. These are VASP's values in eV, with the atoms in order of atomic number.

```
 average (electrostatic) potential at core
       1-120.4361       2-120.3949       3-120.4435       4-120.3901       5 -52.2421
       6 -51.9588       7 -52.1163       8 -52.0811       9 -52.4220      10 -52.5464
      11 -52.3919      12 -52.9450      13 -52.9222      14 -52.9806      15 -52.1305
      16 -52.4123      17 -52.5386      18 -52.5097      19 -52.5151      20 -52.3914
      21 -52.2347      22 -51.9602      23 -52.9599      24 -52.0658      25 -88.9558
      26 -88.8864      27 -88.9519      28 -88.8852
```

| Site | Energy at the core (eV) | Below the element's mean (eV) | Madelung potential of the Bader charges (V) | Of the nominal charges (V) |
| --- | --- | --- | --- | --- |
| Na1 | -52.242 | -0.17 | -6.95 | -8.56 |
| Na2 | -51.959 | -0.46 | -7.60 | -9.44 |
| Na3 | -52.116 | -0.30 | -7.25 | -8.96 |
| Na4 | -52.081 | -0.34 | -7.35 | -9.09 |
| Na5 | -52.422 | +0.01 | -6.67 | -8.57 |
| Na6 | -52.546 | +0.13 | -6.46 | -8.23 |
| Na7 | -52.392 | -0.02 | -6.69 | -8.60 |
| Na8 | -52.945 | +0.53 | -6.20 | -7.83 |
| Na9 | -52.922 | +0.51 | -6.25 | -7.89 |
| Na10 | -52.981 | +0.56 | -5.99 | -7.64 |
| Na11 | -52.130 | -0.29 | -7.23 | -8.94 |
| Na12 | -52.412 | 0.00 | -6.67 | -8.58 |
| Na13 | -52.539 | +0.12 | -6.46 | -8.24 |
| Na14 | -52.510 | +0.09 | -6.48 | -8.26 |
| Na15 | -52.515 | +0.10 | -6.47 | -8.25 |
| Na16 | -52.391 | -0.02 | -6.68 | -8.59 |
| Na17 | -52.235 | -0.18 | -6.96 | -8.58 |
| Na18 | -51.960 | -0.46 | -7.60 | -9.44 |
| Na19 | -52.960 | +0.54 | -6.02 | -7.69 |
| Na20 | -52.066 | -0.35 | -7.37 | -9.11 |
| Sb1 | -88.956 | +0.04 | +16.06 | +20.98 |
| Sb2 | -88.886 | -0.03 | +15.94 | +20.77 |
| Sb3 | -88.952 | +0.03 | +16.10 | +21.03 |
| Sb4 | -88.885 | -0.03 | +15.98 | +20.82 |
| O1 | -120.436 | +0.02 | +16.79 | +21.08 |
| O2 | -120.395 | -0.02 | +16.75 | +20.97 |
| O3 | -120.444 | +0.03 | +16.77 | +21.05 |
| O4 | -120.390 | -0.03 | +16.78 | +21.01 |

The Madelung potentials are Ewald sums over point charges at the other nuclei. A higher one binds electrons more tightly, but it leaves out the atom's own charge and the shapes of its neighbours, so it need not follow small shifts. Their energy, E = ½ Σ qV, is -6.46 eV per atom with the Bader charges and -10.53 with the nominal ones.

## Thermal expansion and heat capacity of polymorph S4

The phonons here are calculated in the learned interatomic potential that was used for the structure search.

A harmonic crystal doesn't expand. A real one does because its frequencies change with strain, so that straining it can lower the phonons' free energy at the cost of some elastic energy. Two routes are taken. The first expands to first order about the static structure, which gives every direction. The second finds the least of the free energy over several volumes, which also gives the bulk modulus against temperature, but it keeps the static shape of the cell at each volume. Neither includes the change of frequency that the phonons' own amplitudes bring.

### Polymorph S4

The structure (P1, 28 atoms) was taken from DFT and relaxed again in the learned potential, since phonons need a structure at rest in the forces that are used. Its volume went from 21.269 to 21.451 Å³ per atom, a change of 0.9%, and the furthest that an atom moved within the cell was 0.049 Å. The conventional cell is then a = 5.892, b = 6.337 and c = 16.085 Å, with α = 90.0°, β = 89.7° and γ = 90.0°.

The force constants come from moving each of the 28 atoms of the primitive cell by ±0.02 Å along three axes, in a supercell of 252 atoms whose shortest repeat is 18.3 Å. On a mesh of 12×12×4 wave vectors, which avoids Γ, the frequencies reach 11.67 THz and average 5.22 THz. The lowest is 0.25 THz, so none is imaginary.

The mesh's modes are spread as follows, per atom of the crystal. Each mode is divided among the elements by their shares of its kinetic energy.

| Frequency (THz) | All | O | Na | Sb |
| --- | --- | --- | --- | --- |
| 0.00 to 0.39 | 0.0010 | 0.0001 | 0.0004 | 0.0005 |
| 0.39 to 0.78 | 0.0056 | 0.0003 | 0.0025 | 0.0027 |
| 0.78 to 1.17 | 0.0205 | 0.0010 | 0.0097 | 0.0097 |
| 1.17 to 1.56 | 0.0685 | 0.0021 | 0.0378 | 0.0285 |
| 1.56 to 1.94 | 0.1404 | 0.0027 | 0.0685 | 0.0691 |
| 1.94 to 2.33 | 0.1803 | 0.0034 | 0.0845 | 0.0925 |
| 2.33 to 2.72 | 0.2116 | 0.0043 | 0.0991 | 0.1082 |
| 2.72 to 3.11 | 0.1777 | 0.0046 | 0.1199 | 0.0532 |
| 3.11 to 3.50 | 0.1569 | 0.0053 | 0.1285 | 0.0230 |
| 3.50 to 3.89 | 0.1951 | 0.0067 | 0.1676 | 0.0207 |
| 3.89 to 4.28 | 0.1659 | 0.0059 | 0.1512 | 0.0088 |
| 4.28 to 4.67 | 0.1326 | 0.0034 | 0.1256 | 0.0035 |
| 4.67 to 5.06 | 0.1276 | 0.0036 | 0.1222 | 0.0018 |
| 5.06 to 5.44 | 0.1260 | 0.0043 | 0.1200 | 0.0017 |
| 5.44 to 5.83 | 0.1017 | 0.0038 | 0.0971 | 0.0008 |
| 5.83 to 6.22 | 0.1545 | 0.0052 | 0.1485 | 0.0008 |
| 6.22 to 6.61 | 0.1719 | 0.0051 | 0.1660 | 0.0008 |
| 6.61 to 7.00 | 0.1776 | 0.0064 | 0.1705 | 0.0007 |
| 7.00 to 7.39 | 0.0996 | 0.0046 | 0.0947 | 0.0002 |
| 7.39 to 7.78 | 0.0889 | 0.0077 | 0.0808 | 0.0004 |
| 7.78 to 8.17 | 0.0564 | 0.0049 | 0.0514 | 0.0001 |
| 8.17 to 8.56 | 0.0114 | 0.0008 | 0.0106 | 0.0000 |
| 8.56 to 8.94 | 0.0549 | 0.0376 | 0.0172 | 0.0001 |
| 8.94 to 9.33 | 0.0458 | 0.0342 | 0.0115 | 0.0001 |
| 9.33 to 9.72 | 0.0278 | 0.0228 | 0.0049 | 0.0001 |
| 9.72 to 10.11 | 0.0801 | 0.0648 | 0.0152 | 0.0001 |
| 10.11 to 10.50 | 0.0686 | 0.0569 | 0.0116 | 0.0001 |
| 10.50 to 10.89 | 0.0802 | 0.0673 | 0.0128 | 0.0001 |
| 10.89 to 11.28 | 0.0564 | 0.0466 | 0.0098 | 0.0001 |
| 11.28 to 11.67 | 0.0148 | 0.0120 | 0.0027 | 0.0000 |

#### Heat capacity and entropy

With x = hν/kT, a mode adds k·x²eˣ/(eˣ − 1)² to the heat capacity, k[x/(eˣ − 1) − ln(1 − e⁻ˣ)] to the entropy, and hν/2 + kT ln(1 − e⁻ˣ) to the free energy. These are averaged over the mesh, and given per atom. The mean square frequency is 34.38 THz², which corresponds to a Debye temperature of (h/k)·√(5⟨ν²⟩/3) = 363 K.

| T (K) | Free energy (meV) | Energy (meV) | Entropy (k) | Cv (k) | Cv (J/(g K)) |
| --- | --- | --- | --- | --- | --- |
| 0 | 32.39 | 32.39 | 0.0000 | 0.0000 | 0.0000 |
| 30 | 32.29 | 32.68 | 0.1488 | 0.3829 | 0.0882 |
| 40 | 32.10 | 33.12 | 0.2948 | 0.6453 | 0.1486 |
| 50 | 31.78 | 33.79 | 0.4666 | 0.9017 | 0.2077 |
| 75 | 30.27 | 36.35 | 0.9413 | 1.4521 | 0.3344 |
| 100 | 27.72 | 39.94 | 1.4176 | 1.8555 | 0.4273 |
| 125 | 24.18 | 44.26 | 1.8640 | 2.1393 | 0.4927 |
| 150 | 19.72 | 49.09 | 2.2727 | 2.3384 | 0.5386 |
| 200 | 8.35 | 59.75 | 2.9826 | 2.5830 | 0.5949 |
| 250 | −5.81 | 71.20 | 3.5748 | 2.7172 | 0.6258 |
| 300 | −22.33 | 83.09 | 4.0778 | 2.7970 | 0.6442 |
| 350 | −40.86 | 95.26 | 4.5131 | 2.8477 | 0.6559 |
| 400 | −61.14 | 107.61 | 4.8957 | 2.8818 | 0.6637 |
| 450 | −82.99 | 120.08 | 5.2366 | 2.9057 | 0.6692 |
| 500 | −106.22 | 132.64 | 5.5437 | 2.9231 | 0.6732 |
| 600 | −156.37 | 157.94 | 6.0789 | 2.9461 | 0.6785 |
| 700 | −210.76 | 183.39 | 6.5342 | 2.9602 | 0.6818 |
| 800 | −268.81 | 208.94 | 6.9301 | 2.9694 | 0.6839 |
| 900 | −330.07 | 234.56 | 7.2802 | 2.9758 | 0.6854 |
| 1000 | −394.18 | 260.22 | 7.5940 | 2.9804 | 0.6864 |

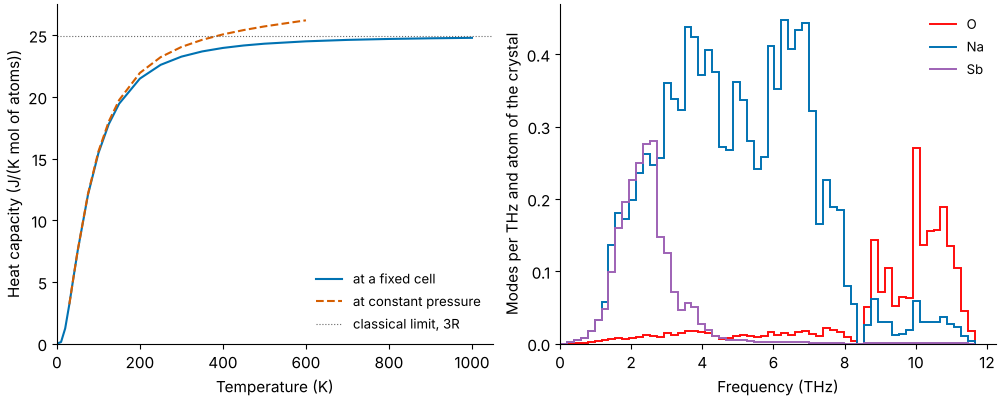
The lattice's heat capacity in S4 (left), and the density of the phonons from which it comes, divided among the elements by their shares of each mode's kinetic energy (right). The curve at constant pressure ends before the strain from warming passes 1.7% in the mean or 3% in one direction.

#### Stiffness

The cell was strained by ±0.6% in each of the six Voigt directions, with shears as engineering strains, and its atoms were relaxed each time. x, y and z are the Cartesian axes in which the conventional cell's unit vectors are a = (−1.000, 0.000, 0.000), b = (0.000, 1.000, 0.000), c = (−0.006, 0.000, −1.000). Stresses are in GPa, and positive in tension.

| Strain | xx | yy | zz | yz | xz | xy | Energy (meV/atom) | Largest shift (Å) |
| --- | --- | --- | --- | --- | --- | --- | --- | --- |
| +xx | 0.245 | 0.086 | 0.071 | 0.000 | −0.005 | 0.000 | 0.100 | 0.018 |
| −xx | −0.255 | −0.090 | −0.072 | 0.000 | 0.005 | 0.000 | 0.102 | 0.018 |
| +yy | 0.085 | 0.348 | 0.078 | 0.000 | 0.002 | 0.000 | 0.141 | 0.005 |
| −yy | −0.091 | −0.361 | −0.081 | 0.000 | −0.002 | 0.000 | 0.144 | 0.005 |
| +zz | 0.070 | 0.078 | 0.336 | 0.000 | 0.010 | 0.000 | 0.136 | 0.008 |
| −zz | −0.073 | −0.082 | −0.346 | 0.000 | −0.010 | 0.000 | 0.138 | 0.010 |
| +yz | −0.001 | 0.000 | −0.001 | 0.122 | 0.000 | 0.010 | 0.049 | 0.006 |
| −yz | −0.001 | 0.000 | −0.001 | −0.122 | 0.000 | −0.010 | 0.049 | 0.006 |
| +xz | −0.004 | 0.002 | 0.010 | 0.000 | 0.080 | 0.000 | 0.032 | 0.023 |
| −xz | 0.005 | −0.002 | −0.010 | 0.000 | −0.080 | 0.000 | 0.032 | 0.024 |
| +xy | −0.002 | −0.001 | −0.001 | 0.010 | 0.000 | 0.111 | 0.045 | 0.013 |
| −xy | −0.002 | −0.001 | −0.001 | −0.010 | 0.000 | −0.111 | 0.045 | 0.013 |

Each column of the stiffness is the difference between two such stresses over 0.012. So C₁₁ = (0.245 − (−0.255))/0.012 = 41.7 GPa. Making the matrix symmetric and giving it the relaxed structure's symmetry changes no entry by more than 0.1 GPa.

| C (GPa) | xx | yy | zz | yz | xz | xy |
| --- | --- | --- | --- | --- | --- | --- |
| xx | 41.7 | 14.6 | 11.9 | 0.0 | −0.8 | 0.0 |
| yy | 14.6 | 59.1 | 13.3 | 0.0 | 0.3 | 0.0 |
| zz | 11.9 | 13.3 | 56.8 | 0.0 | 1.7 | 0.0 |
| yz | 0.0 | 0.0 | 0.0 | 20.4 | 0.0 | 1.6 |
| xz | −0.8 | 0.3 | 1.7 | 0.0 | 13.4 | 0.0 |
| xy | 0.0 | 0.0 | 0.0 | 1.6 | 0.0 | 18.5 |

Its least eigenvalue is 13.2 GPa, so it resists every strain. Its inverse is the compliance S, and one over the sum of S's upper left nine entries is the static bulk modulus under even pressure, 25.7 GPa.

#### Grüneisen parameters

The force constants were calculated again in each of the twelve strained cells. A mode with eigenvector e and angular frequency ω then has γᵢ = −⟨e|∂D/∂εᵢ|e⟩/(2ω²) = −∂ln ω/∂εᵢ, where D is the dynamical matrix, and its volume parameter is the mean of γ along x, y and z. The optical modes at Γ are these. Each tensor is given the relaxed structure's symmetry, since a supercell can have less. Modes within 0.005 THz share their mean. No separate long-range electric term is added to the phonons, so the splitting of longitudinal from transverse optical modes is missing at Γ and rough near it.

| Mode | THz | Mostly | γ xx | γ yy | γ zz | γ volume |
| --- | --- | --- | --- | --- | --- | --- |
| 4 | 1.00 | Na 51% | −0.19 | 1.28 | −0.73 | 0.12 |
| 5 | 1.34 | Na 67% | 4.20 | 1.45 | 4.40 | 3.35 |
| 6 | 1.43 | Na 84% | 12.30 | −0.93 | 1.26 | 4.21 |
| 7 | 1.52 | Sb 68% | 0.13 | 0.67 | 1.38 | 0.73 |
| 8 | 1.58 | Na 56% | 1.21 | −0.36 | 2.87 | 1.24 |
| 9 | 1.75 | Sb 55% | −0.45 | 0.57 | 1.74 | 0.62 |
| 10 | 1.90 | Na 79% | 7.37 | −0.47 | 3.09 | 3.33 |
| 11 | 2.01 | Sb 54% | 0.95 | 1.31 | 1.13 | 1.13 |
| 12 | 2.05 | Na 90% | 7.50 | −0.23 | 2.92 | 3.40 |
| 13 | 2.20 | Na 85% | 6.39 | −0.44 | 3.34 | 3.10 |
| 14 | 2.28 | Sb 54% | 0.86 | 0.85 | 4.56 | 2.09 |
| 15 | 2.33 | Sb 63% | 1.09 | 1.20 | 1.42 | 1.24 |
| 16 | 2.38 | Na 59% | 2.17 | 1.22 | 0.98 | 1.46 |
| 17 | 2.59 | Sb 56% | 1.57 | 1.71 | 1.03 | 1.44 |
| 18 | 2.67 | Na 49% | 1.21 | 1.10 | 2.18 | 1.50 |
| 19 | 2.72 | Sb 63% | 0.78 | 1.22 | 2.56 | 1.52 |
| 20 | 2.79 | Na 51% | 1.60 | 1.58 | 1.17 | 1.45 |
| 21 | 2.85 | Na 53% | 1.36 | 1.64 | 0.99 | 1.33 |
| 22 | 2.89 | Na 60% | 1.82 | 1.28 | 0.92 | 1.34 |
| 23 | 2.94 | Na 81% | 2.84 | 1.92 | 2.23 | 2.33 |
| 24 | 2.96 | Na 87% | 1.92 | 1.07 | 3.78 | 2.26 |
| 25 | 3.03 | Na 79% | 1.46 | 2.34 | 2.74 | 2.18 |
| 26 | 3.12 | Na 88% | 2.09 | 1.53 | 1.70 | 1.77 |
| 27 | 3.20 | Na 65% | 1.69 | 1.32 | 1.90 | 1.64 |
| 28 | 3.40 | Na 78% | 0.88 | 0.95 | 1.98 | 1.27 |
| 29 | 3.51 | Na 79% | 2.30 | 3.11 | 1.60 | 2.34 |
| 30 | 3.53 | Na 83% | 1.82 | 2.51 | 1.57 | 1.97 |
| 31 | 3.58 | Na 89% | 0.55 | 1.13 | 0.74 | 0.81 |
| 32 | 3.82 | Na 75% | 1.79 | 3.18 | 0.81 | 1.93 |
| 33 | 3.87 | Na 78% | 1.52 | 2.98 | 1.09 | 1.86 |
| 34 | 3.89 | Na 91% | 0.44 | 0.95 | 1.61 | 1.00 |
| 35 | 4.02 | Na 88% | 0.79 | 0.85 | 1.78 | 1.14 |
| 36 | 4.15 | Na 94% | 1.27 | 1.86 | 1.43 | 1.52 |
| 37 | 4.16 | Na 91% | 0.51 | 0.92 | 1.68 | 1.03 |
| 38 | 4.28 | Na 96% | 1.75 | 1.88 | 1.74 | 1.79 |
| 39 | 4.35 | Na 93% | 1.80 | 2.27 | 1.58 | 1.88 |
| 40 | 4.37 | Na 96% | 0.39 | 0.82 | 0.76 | 0.65 |
| 41 | 4.52 | Na 91% | 1.27 | 2.32 | 1.33 | 1.64 |
| 42 | 4.56 | Na 96% | 0.29 | 0.94 | 0.59 | 0.61 |
| 43 | 5.00 | Na 97% | 1.08 | 1.62 | 1.32 | 1.34 |
| 44 | 5.14 | Na 95% | 0.49 | 1.24 | 1.10 | 0.94 |
| 45 | 5.16 | Na 96% | 1.06 | 1.33 | 1.31 | 1.24 |
| 46 | 5.19 | Na 99% | 0.91 | 1.24 | 0.66 | 0.94 |
| 47 | 5.26 | Na 89% | 0.47 | 0.95 | 1.50 | 0.97 |
| 48 | 5.37 | Na 98% | 0.94 | 0.67 | 1.03 | 0.88 |
| 49 | 5.38 | Na 90% | 0.70 | 0.61 | 1.47 | 0.93 |
| 50 | 5.39 | Na 97% | 0.92 | 1.17 | 1.57 | 1.22 |
| 51 | 5.81 | Na 99% | 0.55 | 0.49 | 1.69 | 0.91 |
| 52 | 5.95 | Na 98% | 0.89 | 1.14 | 1.08 | 1.04 |
| 53 | 5.99 | Na 98% | 0.92 | 0.94 | 1.15 | 1.00 |
| 54 | 6.06 | Na 94% | 0.15 | 0.94 | 0.88 | 0.65 |
| 55 | 6.19 | Na 99% | 0.62 | 0.86 | 1.65 | 1.04 |
| 56 | 6.21 | Na 94% | 0.47 | 0.82 | 1.09 | 0.79 |
| 57 | 6.35 | Na 98% | 0.84 | 0.89 | 1.35 | 1.03 |
| 58 | 6.37 | Na 97% | 0.26 | 1.33 | 0.65 | 0.75 |
| 59 | 6.53 | Na 97% | 0.94 | 1.06 | 1.42 | 1.14 |
| 60 | 6.57 | Na 97% | −0.09 | 1.49 | 0.66 | 0.69 |
| 61 | 6.63 | Na 93% | 0.25 | 1.09 | 0.68 | 0.67 |
| 62 | 6.85 | Na 91% | 0.28 | 0.85 | 0.75 | 0.63 |
| 63 | 6.94 | Na 94% | 0.42 | 1.20 | 0.19 | 0.60 |
| 64 | 7.11 | Na 95% | 0.53 | 1.34 | 0.44 | 0.77 |
| 65 | 7.23 | Na 99% | 0.89 | 1.07 | 0.80 | 0.92 |
| 66 | 7.27 | Na 91% | 1.36 | −0.07 | 0.55 | 0.62 |
| 67 | 7.28 | Na 90% | 1.26 | −0.11 | 0.54 | 0.56 |
| 68 | 7.49 | Na 99% | 1.07 | 0.91 | 0.76 | 0.91 |
| 69 | 7.76 | Na 78% | 1.07 | 1.41 | 0.63 | 1.04 |
| 70 | 7.92 | Na 96% | 0.64 | 1.41 | 0.70 | 0.91 |
| 71 | 8.30 | Na 94% | 0.85 | 0.71 | 0.77 | 0.78 |
| 72 | 8.38 | Na 97% | 0.90 | 0.65 | 0.85 | 0.80 |
| 73 | 8.65 | O 59% | 1.18 | 1.16 | 1.18 | 1.18 |
| 74 | 8.80 | O 74% | 1.25 | 1.08 | 1.27 | 1.20 |
| 75 | 9.27 | O 91% | 1.31 | 1.01 | 1.07 | 1.13 |
| 76 | 9.43 | O 90% | 1.02 | 0.72 | 1.20 | 0.98 |
| 77 | 9.94 | O 81% | 1.13 | 1.20 | 1.59 | 1.31 |
| 78 | 9.95 | O 81% | 1.20 | 1.26 | 1.52 | 1.33 |
| 79 | 10.44 | O 77% | 0.51 | 1.32 | 1.06 | 0.96 |
| 80 | 10.47 | O 86% | 0.91 | 0.95 | 1.35 | 1.07 |
| 81 | 10.49 | O 86% | 1.01 | 1.01 | 1.27 | 1.10 |
| 82 | 10.66 | O 82% | 0.37 | 1.24 | 1.13 | 0.92 |
| 83 | 10.80 | O 85% | 0.39 | 1.27 | 1.02 | 0.89 |
| 84 | 11.35 | O 76% | 0.40 | 1.23 | 0.90 | 0.84 |

Over the whole mesh, with the branches numbered by frequency at each wave vector:

| Branch | Range (THz) | Mean γ | Its standard deviation | Heat capacity at 300 K (k) | Mostly |
| --- | --- | --- | --- | --- | --- |
| 1 | 0.25 to 1.69 | 2.00 | 1.17 | 0.996 | Na 50% |
| 2 | 0.33 to 1.77 | 1.59 | 0.58 | 0.996 | Na 52% |
| 3 | 0.49 to 1.83 | 1.89 | 0.84 | 0.995 | Na 49% |
| 4 | 0.99 to 1.90 | 1.94 | 0.86 | 0.994 | Na 49% |
| 5 | 1.07 to 1.94 | 1.84 | 0.65 | 0.994 | Sb 50% |
| 6 | 1.42 to 2.03 | 1.91 | 0.80 | 0.993 | Na 49% |
| 7 | 1.52 to 2.14 | 1.50 | 0.49 | 0.992 | Sb 51% |
| 8 | 1.61 to 2.22 | 1.54 | 0.49 | 0.991 | Sb 53% |
| 9 | 1.71 to 2.28 | 1.37 | 0.34 | 0.991 | Sb 53% |
| 10 | 1.80 to 2.35 | 1.46 | 0.48 | 0.990 | Sb 52% |
| 11 | 1.95 to 2.40 | 1.39 | 0.41 | 0.989 | Sb 51% |
| 12 | 2.06 to 2.44 | 1.43 | 0.62 | 0.989 | Na 52% |
| 13 | 2.09 to 2.55 | 1.50 | 0.50 | 0.988 | Na 52% |
| 14 | 2.19 to 2.59 | 1.50 | 0.36 | 0.987 | Na 50% |
| 15 | 2.29 to 2.62 | 1.36 | 0.35 | 0.987 | Sb 55% |
| 16 | 2.39 to 2.73 | 1.35 | 0.19 | 0.986 | Sb 53% |
| 17 | 2.53 to 2.96 | 1.37 | 0.29 | 0.985 | Na 54% |
| 18 | 2.58 to 3.03 | 1.35 | 0.24 | 0.984 | Na 52% |
| 19 | 2.66 to 3.06 | 1.36 | 0.29 | 0.983 | Na 56% |
| 20 | 2.69 to 3.13 | 1.52 | 0.26 | 0.982 | Na 66% |
| 21 | 2.75 to 3.22 | 1.62 | 0.29 | 0.981 | Na 70% |
| 22 | 2.79 to 3.33 | 1.71 | 0.26 | 0.980 | Na 76% |
| 23 | 2.95 to 3.36 | 1.74 | 0.27 | 0.979 | Na 77% |
| 24 | 2.97 to 3.44 | 1.75 | 0.25 | 0.979 | Na 79% |
| 25 | 3.05 to 3.52 | 1.84 | 0.27 | 0.978 | Na 83% |
| 26 | 3.12 to 3.62 | 1.51 | 0.30 | 0.976 | Na 83% |
| 27 | 3.18 to 3.64 | 1.64 | 0.26 | 0.975 | Na 84% |
| 28 | 3.32 to 3.73 | 1.61 | 0.22 | 0.974 | Na 85% |
| 29 | 3.48 to 3.77 | 1.70 | 0.24 | 0.973 | Na 86% |
| 30 | 3.53 to 3.82 | 1.73 | 0.21 | 0.972 | Na 85% |
| 31 | 3.60 to 3.86 | 1.59 | 0.28 | 0.971 | Na 86% |
| 32 | 3.70 to 3.90 | 1.52 | 0.31 | 0.970 | Na 85% |
| 33 | 3.78 to 4.11 | 1.34 | 0.25 | 0.968 | Na 88% |
| 34 | 3.89 to 4.18 | 1.29 | 0.25 | 0.967 | Na 90% |
| 35 | 3.97 to 4.32 | 1.25 | 0.21 | 0.965 | Na 91% |
| 36 | 4.04 to 4.37 | 1.27 | 0.20 | 0.964 | Na 92% |
| 37 | 4.11 to 4.44 | 1.20 | 0.21 | 0.963 | Na 93% |
| 38 | 4.17 to 4.54 | 1.15 | 0.25 | 0.961 | Na 94% |
| 39 | 4.31 to 4.59 | 1.16 | 0.26 | 0.959 | Na 95% |
| 40 | 4.39 to 4.67 | 1.24 | 0.29 | 0.958 | Na 95% |
| 41 | 4.47 to 4.84 | 1.21 | 0.24 | 0.955 | Na 95% |
| 42 | 4.55 to 4.91 | 1.23 | 0.20 | 0.953 | Na 95% |
| 43 | 4.77 to 5.01 | 1.17 | 0.12 | 0.951 | Na 96% |
| 44 | 4.87 to 5.11 | 1.11 | 0.15 | 0.949 | Na 96% |
| 45 | 4.99 to 5.17 | 1.14 | 0.10 | 0.947 | Na 95% |
| 46 | 5.03 to 5.30 | 1.14 | 0.10 | 0.945 | Na 95% |
| 47 | 5.15 to 5.46 | 1.15 | 0.14 | 0.943 | Na 95% |
| 48 | 5.29 to 5.57 | 1.16 | 0.13 | 0.940 | Na 96% |
| 49 | 5.40 to 5.68 | 0.97 | 0.17 | 0.937 | Na 95% |
| 50 | 5.44 to 5.80 | 0.97 | 0.16 | 0.935 | Na 95% |
| 51 | 5.68 to 5.90 | 0.93 | 0.11 | 0.931 | Na 96% |
| 52 | 5.82 to 5.97 | 0.93 | 0.09 | 0.929 | Na 96% |
| 53 | 5.91 to 6.06 | 0.90 | 0.10 | 0.927 | Na 96% |
| 54 | 5.96 to 6.18 | 0.90 | 0.09 | 0.925 | Na 96% |
| 55 | 6.07 to 6.26 | 0.86 | 0.13 | 0.923 | Na 96% |
| 56 | 6.13 to 6.36 | 0.88 | 0.12 | 0.920 | Na 96% |
| 57 | 6.24 to 6.42 | 0.88 | 0.08 | 0.919 | Na 97% |
| 58 | 6.32 to 6.51 | 0.89 | 0.08 | 0.917 | Na 97% |
| 59 | 6.42 to 6.59 | 0.84 | 0.10 | 0.914 | Na 97% |
| 60 | 6.50 to 6.66 | 0.89 | 0.12 | 0.912 | Na 96% |
| 61 | 6.56 to 6.82 | 0.82 | 0.09 | 0.910 | Na 96% |
| 62 | 6.61 to 6.92 | 0.77 | 0.09 | 0.908 | Na 96% |
| 63 | 6.71 to 7.00 | 0.79 | 0.07 | 0.906 | Na 96% |
| 64 | 6.80 to 7.10 | 0.81 | 0.11 | 0.904 | Na 96% |
| 65 | 6.87 to 7.27 | 0.83 | 0.08 | 0.901 | Na 97% |
| 66 | 6.92 to 7.33 | 0.78 | 0.08 | 0.899 | Na 95% |
| 67 | 6.96 to 7.46 | 0.74 | 0.07 | 0.897 | Na 94% |
| 68 | 7.02 to 7.48 | 0.76 | 0.06 | 0.895 | Na 95% |
| 69 | 7.41 to 7.81 | 0.84 | 0.07 | 0.885 | Na 88% |
| 70 | 7.46 to 7.91 | 0.81 | 0.06 | 0.884 | Na 94% |
| 71 | 7.50 to 8.29 | 0.82 | 0.04 | 0.877 | Na 91% |
| 72 | 7.52 to 8.35 | 0.79 | 0.03 | 0.876 | Na 91% |
| 73 | 8.59 to 8.96 | 1.26 | 0.03 | 0.850 | O 66% |
| 74 | 8.74 to 9.16 | 1.25 | 0.03 | 0.846 | O 71% |
| 75 | 9.11 to 9.43 | 1.16 | 0.02 | 0.836 | O 78% |
| 76 | 9.44 to 9.93 | 0.98 | 0.05 | 0.822 | O 81% |
| 77 | 9.89 to 10.12 | 1.17 | 0.10 | 0.812 | O 82% |
| 78 | 9.96 to 10.20 | 1.23 | 0.03 | 0.809 | O 82% |
| 79 | 10.07 to 10.46 | 1.09 | 0.09 | 0.804 | O 82% |
| 80 | 10.31 to 10.65 | 1.01 | 0.08 | 0.795 | O 84% |
| 81 | 10.38 to 10.75 | 0.98 | 0.09 | 0.792 | O 84% |
| 82 | 10.65 to 11.11 | 0.88 | 0.04 | 0.783 | O 83% |
| 83 | 10.78 to 11.58 | 0.89 | 0.08 | 0.776 | O 83% |
| 84 | 10.86 to 11.67 | 0.89 | 0.07 | 0.770 | O 82% |

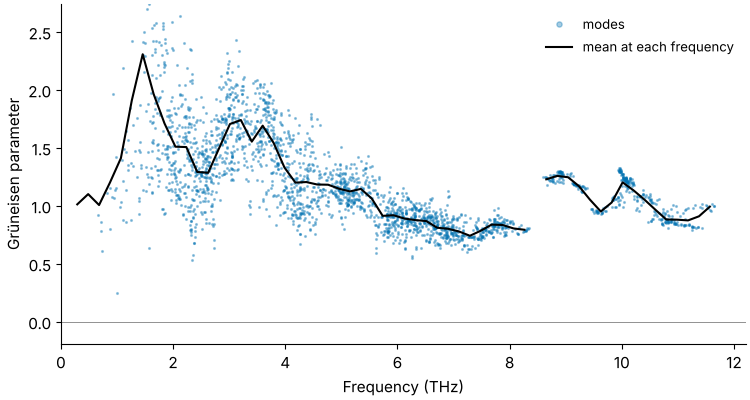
The volume Grüneisen parameters of 2,500 modes of S4 picked at random from the mesh, of which 19 lie outside the plot. A positive one softens as the crystal swells. Modes with a negative one hold 0.0% of the heat capacity at 300 K.

#### Expansion to first order

Warming at a fixed cell builds up a thermal pressure, positive in compression, whose slope with temperature is Σ c·γᵢ/V over the modes, where c is a mode's heat capacity. Letting the cell yield turns that into α = S·Σ c·γ/V. At 300 K, Cv = 2.7970 k per atom and V = 21.451 Å³ per atom, so Cv/V = 1.8002 MPa/K.

| Direction | γ, weighted by heat capacity | Thermal pressure's slope (MPa/K) | α (10⁻⁶/K) |
| --- | --- | --- | --- |
| xx | 1.315 | 2.367 | 42.81 |
| yy | 1.208 | 2.175 | 20.64 |
| zz | 1.219 | 2.194 | 24.42 |
| yz | 0.000 | 0.000 | 0.00 |
| xz | 0.105 | 0.190 | 13.14 |
| xy | 0.000 | 0.000 | 0.00 |

The first three add up to a volume coefficient of 87.9×10⁻⁶/K, and the shears are engineering strains. The tensor's principal values are 20.6, 22.3, 44.9×10⁻⁶/K. Zero-point motion alone swells the static cell by 1.02% in volume. The heat capacity at constant pressure adds T·V·α·C·α, which is 0.0943 k per atom at 300 K.

| T (K) | γ = αBV/Cv | α along a (10⁻⁶/K) | along b | along c | α volume | Volume over the static one (%) | Cp (J/(K mol of atoms)) |
| --- | --- | --- | --- | --- | --- | --- | --- |
| 30 | 1.728 | 13.04 | 1.11 | 2.42 | 16.55 | 1.038 | 3.187 |
| 40 | 1.633 | 18.56 | 3.06 | 4.77 | 26.36 | 1.059 | 5.376 |
| 50 | 1.558 | 22.79 | 5.21 | 7.16 | 35.13 | 1.090 | 7.520 |
| 75 | 1.432 | 29.89 | 9.89 | 12.29 | 52.01 | 1.201 | 12.144 |
| 100 | 1.364 | 34.18 | 13.20 | 15.97 | 63.28 | 1.346 | 15.566 |
| 125 | 1.325 | 36.94 | 15.47 | 18.54 | 70.88 | 1.514 | 18.002 |
| 150 | 1.301 | 38.79 | 17.05 | 20.34 | 76.10 | 1.698 | 19.739 |
| 200 | 1.276 | 40.97 | 18.97 | 22.55 | 82.42 | 2.096 | 21.937 |
| 250 | 1.263 | 42.13 | 20.02 | 23.77 | 85.85 | 2.518 | 23.216 |
| 300 | 1.256 | 42.81 | 20.64 | 24.50 | 87.88 | 2.952 | 24.039 |
| 350 | 1.252 | 43.24 | 21.04 | 24.96 | 89.16 | 3.395 | 24.619 |
| 400 | 1.249 | 43.53 | 21.31 | 25.27 | 90.03 | 3.843 | 25.057 |
| 450 | 1.247 | 43.73 | 21.49 | 25.49 | 90.63 | 4.295 | 25.409 |
| 500 | 1.246 | 43.87 | 21.63 | 25.65 | 91.07 | 4.749 | 25.706 |
| 600 | 1.244 | 44.06 | 21.81 | 25.86 | 91.65 | 5.663 | 26.198 |

Under 30 K the mesh is too coarse for the few modes that count. By 700 K the strain from warming has passed 1.7% in the mean or 3% in one direction, and a theory of first order gives no value.

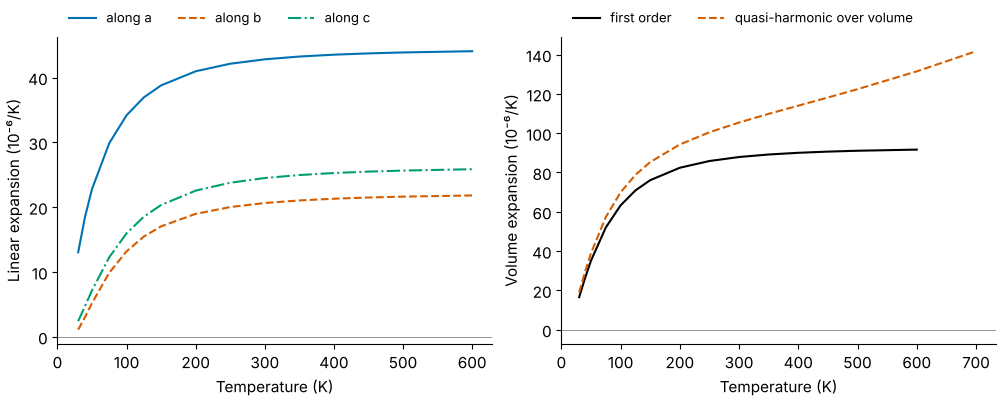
The coefficients of thermal expansion of S4, along the conventional cell's axes to first order (left) and of its volume (right). The first-order curves end before the strain from warming passes 1.7% in the mean or 3% in one direction. The quasi-harmonic curve ends where its least free energy leaves the volumes in the fit, or at 1,000 K.

#### The quasi-harmonic approximation over volume

At each of these volumes the cell's shape and the atoms were relaxed in the static potential, and the phonons were calculated again. Energies are in meV per atom, the static one being measured from the static minimum.

| Change (%) | Volume (Å³/atom) | Static energy | Static pressure (GPa) | Lowest mode (THz) | Mean (THz) | Phonons' free energy at 0 K | 300 K | 600 K | 900 K | In the fit |
| --- | --- | --- | --- | --- | --- | --- | --- | --- | --- | --- |
| −3.5 | 20.701 | 2.24 | 0.987 | 0.26 | 5.425 | 33.65 | −18.79 | −149.59 | −319.98 | yes |
| −2.0 | 21.022 | 0.71 | 0.542 | 0.25 | 5.335 | 33.10 | −20.32 | −152.53 | −324.36 | yes |
| −1.0 | 21.237 | 0.18 | 0.264 | 0.25 | 5.278 | 32.74 | −21.33 | −154.45 | −327.22 | yes |
| 0.0 | 21.451 | 0.00 | 0.000 | 0.25 | 5.221 | 32.39 | −22.33 | −156.37 | −330.07 | yes |
| 1.0 | 21.666 | 0.17 | −0.250 | 0.25 | 5.164 | 32.04 | −23.36 | −158.35 | −333.02 | yes |
| 2.0 | 21.880 | 0.67 | −0.488 | 0.24 | 5.107 | 31.68 | −24.42 | −160.38 | −336.04 | yes |
| 3.5 | 22.202 | 1.98 | −0.819 | 0.24 | 5.023 | 31.16 | −26.03 | −163.48 | −340.66 | yes |
| 5.0 | 22.524 | 3.94 | −1.122 | 0.23 | 4.937 | 30.63 | −27.72 | −166.75 | −345.53 | yes |
| 7.0 | 22.953 | 7.44 | −1.491 | 0.22 | 4.839 | 30.02 | −29.65 | −170.47 | −351.07 | yes |
| 9.5 | 23.489 | 13.14 | −1.907 | 0.21 | 4.717 | 29.26 | −32.20 | −175.41 | −358.43 | yes |

The static energy is fitted by a third-order Birch–Murnaghan curve, which gives the calculated pressures within 0.01 GPa, and the phonons' free energy by a parabola, which misses it at 300 K by at most 0.146 meV per atom. Their sum F is least at the equilibrium volume. There B = V·∂²F/∂V², α = (∂s/∂V)/B with s the entropy, and Cp = Cv + T·V·B·α².

| T (K) | Volume (Å³/atom) | B (GPa) | α volume (10⁻⁶/K) | The same to first order | Cp (J/(K mol of atoms)) |
| --- | --- | --- | --- | --- | --- |
| 0 | 21.6766 | 24.9 | 0.0 | 0.0 | 0.000 |
| 50 | 21.6926 | 24.8 | 39.0 | 35.1 | 7.687 |
| 75 | 21.7191 | 24.6 | 57.3 | 52.0 | 12.333 |
| 100 | 21.7540 | 24.3 | 69.9 | 63.3 | 15.763 |
| 125 | 21.7944 | 24.1 | 78.8 | 70.9 | 18.203 |
| 150 | 21.8397 | 23.8 | 85.3 | 76.1 | 19.944 |
| 200 | 21.9380 | 23.3 | 94.3 | 82.4 | 22.159 |
| 250 | 22.0454 | 22.7 | 100.5 | 85.8 | 23.470 |
| 300 | 22.1590 | 22.1 | 105.4 | 87.9 | 24.343 |
| 350 | 22.2790 | 21.6 | 109.9 | 89.2 | 24.990 |
| 400 | 22.4037 | 21.0 | 114.0 | 90.0 | 25.514 |
| 450 | 22.5341 | 20.4 | 118.2 | 90.6 | 25.971 |
| 500 | 22.6701 | 19.8 | 122.4 | 91.1 | 26.395 |
| 600 | 22.9601 | 18.6 | 131.5 | 91.7 | 27.214 |
| 700 | 23.2752 | 17.3 | 141.7 | none | 28.074 |

By 800 K the least free energy has left the volumes in the fit, and no value is given.

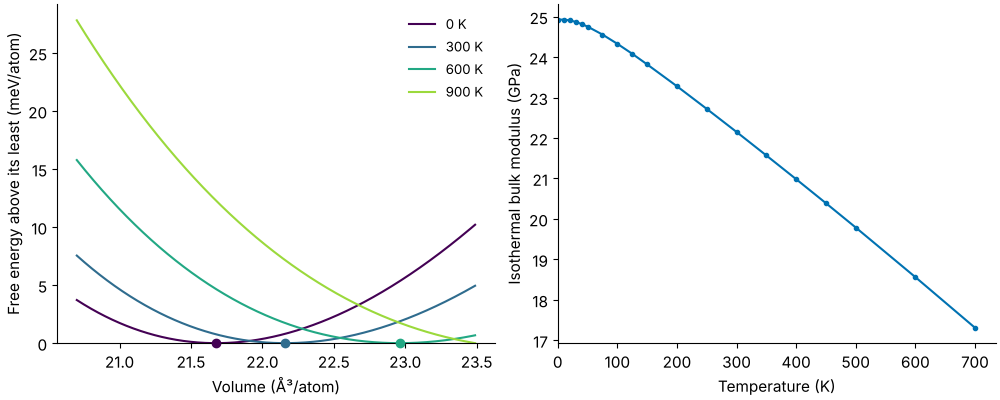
The fitted quasi-harmonic free energy of S4 against volume, each curve measured from its own lowest value, with a dot on each minimum that lies inside the range (left). The bulk modulus is the curvature at the minimum (right).

#### Error bars

The first-order calculation was repeated with a supercell of 168 atoms, a mesh of 8×8×4 and strains of ±1.0%. Its lowest mode is 0.38 THz. At 300 K the two runs give the following.

| Run | α along a (10⁻⁶/K) | along b | along c | α volume | γ = αBV/Cv | Static B (GPa) | Cp (J/(K mol of atoms)) | Entropy (J/(K mol of atoms)) |
| --- | --- | --- | --- | --- | --- | --- | --- | --- |
| Main | 42.81 | 20.64 | 24.50 | 87.88 | 1.26 | 25.74 | 24.04 | 33.91 |
| Repeated | 44.47 | 20.45 | 24.02 | 88.90 | 1.27 | 25.73 | 24.05 | 33.92 |

The fit over volume was repeated without an outer volume.

| Fit | B (GPa) | α volume (10⁻⁶/K) |
| --- | --- | --- |
| All volumes | 22.15 | 105.44 |
| Without the smallest | 22.33 | 104.94 |
| Without the largest | 21.71 | 108.85 |

The potential was tested against r²SCAN+rVV10 in a cell of 28 atoms of S4, at rest and with every atom moved at random by about 0.06 Å along each axis, one way and then the opposite way. The part of the forces that changes sign is harmonic, and the part that keeps its sign is anharmonic.

| Part | DFT's rms force (eV/Å) | The potential's over DFT's, by least squares | Rms miss |
| --- | --- | --- | --- |
| Harmonic | 0.2426 | 0.96 | 5% |
| Anharmonic | 0.0525 | 0.93 | 12% |

Scaling each set of constants to match DFT gives a further row. The expansion goes as the cubic constants over the square of the harmonic ones, γ as their plain ratio, B as the harmonic ones, and the entropy as −1.5R times their logarithm.

| Value | Source | Arithmetic | Change |
| --- | --- | --- | --- |
| Volume expansion, first order (10⁻⁶/K) | supercell, mesh and strain | 88.90 − 87.88 | 1.02 |
| Volume expansion, first order (10⁻⁶/K) | the two theories | 105.44 − 87.88 | 17.56 |
| Volume expansion, first order (10⁻⁶/K) | the potential against DFT | 87.88 × (0.96²/0.93 − 1) | −0.79 |
| Volume expansion, quasi-harmonic over volume (10⁻⁶/K) | the two theories | 87.88 − 105.44 | −17.56 |
| Volume expansion, quasi-harmonic over volume (10⁻⁶/K) | the fit's range | 108.85 − 105.44 | 3.41 |
| Volume expansion, quasi-harmonic over volume (10⁻⁶/K) | the potential against DFT | 105.44 × (0.96²/0.93 − 1) | −0.95 |
| Grüneisen parameter, αBV/Cv | supercell, mesh and strain | 1.27 − 1.26 | 0.01 |
| Grüneisen parameter, αBV/Cv | the two theories | 17.56 × 0.0143, which is BV/Cv in 10⁶ K | 0.25 |
| Grüneisen parameter, αBV/Cv | the potential against DFT | 1.26 × (0.96/0.93 − 1) | 0.04 |
| Cp (J/(K mol of atoms)) | supercell, mesh and strain | 24.05 − 24.04 | 0.01 |
| Cp (J/(K mol of atoms)) | the expansion's bar | 2 × 17.61/87.88 × 0.78, which is Cp − Cv | 0.31 |
| Vibrational entropy (J/(K mol of atoms)) | supercell, mesh and strain | 33.92 − 33.91 | 0.01 |
| Vibrational entropy (J/(K mol of atoms)) | the potential against DFT | 1.5R × ln 0.96 | −0.51 |
| Static bulk modulus (GPa) | supercell, mesh and strain | 25.73 − 25.74 | −0.01 |
| Static bulk modulus (GPa) | the potential against DFT | 25.74 × (1/0.96 − 1) | 1.07 |
| Bulk modulus, quasi-harmonic over volume (GPa) | the fit's range | 21.71 − 22.15 | −0.44 |
| Bulk modulus, quasi-harmonic over volume (GPa) | the potential against DFT | 22.15 × (1/0.96 − 1) | 0.92 |

A value's bar is the root of the sum of the squares of its changes, and at least one in the last place that is printed.

### The polymorph's values

| At 300 K | Value | Error bar | The bar covers |
| --- | --- | --- | --- |
| Volume expansion, first order (10⁻⁶/K) | 87.9 | ±17.6 | supercell, mesh and strain; the two theories; the potential against DFT |
| Volume expansion, quasi-harmonic over volume (10⁻⁶/K) | 105.4 | ±17.9 | the two theories; the fit's range; the potential against DFT |
| Grüneisen parameter, αBV/Cv | 1.26 | ±0.25 | supercell, mesh and strain; the two theories; the potential against DFT |
| Cp (J/(K mol of atoms)) | 24.04 | ±0.31 | supercell, mesh and strain; the expansion's bar |
| Vibrational entropy (J/(K mol of atoms)) | 33.91 | ±0.51 | supercell, mesh and strain; the potential against DFT |
| Static bulk modulus (GPa) | 25.7 | ±1.1 | supercell, mesh and strain; the potential against DFT |
| Bulk modulus, quasi-harmonic over volume (GPa) | 22.1 | ±1.0 | the fit's range; the potential against DFT |
| Cp (J/(g K)) | 0.666 | ±0.009 | supercell, mesh and strain; the expansion's bar |
| Debye temperature of the hot limit, from the mean square frequency (K) | 363 | not calculated | nothing |

The linear expansion of S4 at 300 K, to first order and in 10⁻⁶/K, is:

| Run | Along a | Along b | Along c | Least principal value | Middle | Greatest |
| --- | --- | --- | --- | --- | --- | --- |
| Main | 42.8 | 20.6 | 24.5 | 20.6 | 22.3 | 44.9 |
| Repeated with other settings | 44.5 | 20.4 | 24.0 | 20.4 | 23.2 | 45.2 |

As a test, six supercells were drawn from the harmonic phonons' own distribution of displacements, with zero-point motion. This is the rms force that the harmonic constants miss in them, as a share of the whole, at the first of 100, 300 and 600 K where it passes 40%. A large share need not shift an element's mean frequency much.

| T (K) | All atoms of S4 | O | Na | Sb |
| --- | --- | --- | --- | --- |
| 600 | 45% | 49% | 44% | 42% |

No bar covers anharmonicity beyond the quasi-harmonic level or the functional's error. The test against DFT enters only as overall ratios of the forces in a fixed cell, and strains nothing, so the potential's error can be far over these bars, most of all in the bulk modulus. In S4 45% of the rms force at 600 K isn't harmonic, so its values at that temperature and above are rough. No separate long-range electric term is added to the phonons, so the splitting of longitudinal from transverse optical modes is missing at Γ and rough near it. Values above room temperature assume that the phase survives.

The route over volume fits a parabola to the phonons' free energy and entropy. On the same volumes, other polynomials give:

| T (K) | Fit | Volume expansion (10⁻⁶/K) | Bulk modulus (GPa) |
| --- | --- | --- | --- |
| 600 | Parabola, as above | 131.5 | 18.6 |
| 600 | Cubic | 111.6 | 21.6 |
| 600 | Quartic | 109.9 | 21.9 |

So these quasi-harmonic values hang on the fit's order, which no bar covers. The higher orders also follow the noise more, so they don't replace the parabola's.

## Thermal conductivity of the lattice of polymorph S4

The phonons here are calculated in the learned interatomic potential that was used for the structure search.

Phonons carry heat in two ways. Each mode travels as a particle until it is scattered, which gives κ = Σ c·v·v·τ/V from its heat capacity c, group velocity v and lifetime τ. Where branches lie closer together than their widths, heat also passes between them like a wave. That second part, the coherence, comes from the terms of the Green–Kubo formula that join two different branches at one wave vector, each weighted by a Lorentzian of their difference in frequency with the sum of their widths. It is negligible in simple crystals, but its share grows with temperature, and it can dominate in large or soft cells. Both need the modes' widths, and so the cubic part of the energy.

### Polymorph S4

The structure (28 atoms in the primitive cell) is at rest in the potential, and its harmonic constants come from a supercell of 252 atoms.

#### How anharmonic it is

Six supercells were drawn at each temperature from the harmonic phonons' own distribution of displacements, with zero-point motion and without modes under 0.3 THz. The measure is the rms of the force that the harmonic constants miss, over the rms of the whole force. Perturbation theory is taken here to be rough where that passes 0.4.

| T (K) | All atoms | O | Na | Sb |
| --- | --- | --- | --- | --- |
| 100 | 0.223 | 0.227 | 0.227 | 0.184 |
| 300 | 0.352 | 0.383 | 0.345 | 0.313 |
| 600 | 0.450 | 0.485 | 0.441 | 0.417 |

#### Third-order force constants

Each atom of the primitive cell was moved by ±0.03 Å along each axis, together with each atom within 6.02 Å of it, in a supercell of 140 atoms. That took 44,568 supercells. From the force F on a third atom, Φ = −[F(+,+) − F(+,−) − F(−,+) + F(−,−)]/(4h²), where h is the step. The constants were kept for the 27,868 ordered sets of three atoms, the first in the primitive cell, that all lie within that range of one another. They should not depend on the order of the three, and averaging over the orders changed them by 3.35%. They should also sum to zero over any one atom, since moving the whole crystal costs nothing. The cut-off breaks that rule slightly, and restoring it changed them by 1.41%.

#### Widths

A mode decays into two others, or merges with one, at a rate given by the golden rule, and its width is that rate over 2π. The sum runs over a mesh of 192 wave vectors, of which 65 are distinct, with tetrahedra for the conservation of energy. Natural isotopes add a width that doesn't depend on temperature. Widths here are full widths in THz, and a lifetime is τ = 1/(2π × width). These are the optical modes at Γ. The rule fails for a mode that is wider than its frequency, and overstates the isotopes' width in a flat branch. No separate long-range electric term is added to the phonons, so the splitting of longitudinal from transverse optical modes is missing at Γ and rough near it.

| Mode | THz | Width at 100 K | 300 K | 600 K | From isotopes | Lifetime at 300 K (ps) |
| --- | --- | --- | --- | --- | --- | --- |
| 4 | 1.00 | 0.0114 | 0.0399 | 0.0812 | 0.0000 | 3.98 |
| 5 | 1.34 | 0.0247 | 0.0892 | 0.1821 | 0.0000 | 1.78 |
| 6 | 1.43 | 0.0491 | 0.1703 | 0.3459 | 0.0000 | 0.935 |
| 7 | 1.52 | 0.0106 | 0.0396 | 0.0811 | 0.0001 | 4.01 |
| 8 | 1.58 | 0.0122 | 0.0449 | 0.0918 | 0.0000 | 3.54 |
| 9 | 1.75 | 0.0156 | 0.0572 | 0.1170 | 0.0001 | 2.78 |
| 10 | 1.90 | 0.0339 | 0.1254 | 0.2565 | 0.0000 | 1.27 |
| 11 | 2.01 | 0.0215 | 0.0785 | 0.1605 | 0.0001 | 2.03 |
| 12 | 2.05 | 0.0384 | 0.1455 | 0.2988 | 0.0000 | 1.09 |
| 13 | 2.20 | 0.0414 | 0.1506 | 0.3075 | 0.0000 | 1.06 |
| 14 | 2.28 | 0.0218 | 0.0803 | 0.1642 | 0.0002 | 1.98 |
| 15 | 2.33 | 0.0170 | 0.0619 | 0.1264 | 0.0002 | 2.56 |
| 16 | 2.38 | 0.0269 | 0.0975 | 0.1990 | 0.0002 | 1.63 |
| 17 | 2.59 | 0.0296 | 0.1041 | 0.2119 | 0.0003 | 1.53 |
| 18 | 2.67 | 0.0268 | 0.0950 | 0.1935 | 0.0002 | 1.67 |
| 19 | 2.72 | 0.0261 | 0.0933 | 0.1904 | 0.0002 | 1.70 |
| 20 | 2.79 | 0.0641 | 0.2070 | 0.4176 | 0.0001 | 0.769 |
| 21 | 2.85 | 0.0449 | 0.1508 | 0.3058 | 0.0001 | 1.05 |
| 22 | 2.89 | 0.0686 | 0.2269 | 0.4592 | 0.0001 | 0.701 |
| 23 | 2.94 | 0.0317 | 0.1348 | 0.2807 | 0.0001 | 1.18 |
| 24 | 2.96 | 0.0366 | 0.1485 | 0.3072 | 0.0001 | 1.07 |
| 25 | 3.03 | 0.0318 | 0.1418 | 0.2974 | 0.0001 | 1.12 |
| 26 | 3.12 | 0.0420 | 0.1868 | 0.3913 | 0.0000 | 0.852 |
| 27 | 3.20 | 0.0868 | 0.2810 | 0.5679 | 0.0001 | 0.566 |
| 28 | 3.40 | 0.0338 | 0.1313 | 0.2708 | 0.0000 | 1.21 |
| 29 | 3.51 | 0.0508 | 0.2085 | 0.4332 | 0.0000 | 0.763 |
| 30 | 3.53 | 0.0569 | 0.2427 | 0.5065 | 0.0000 | 0.656 |
| 31 | 3.58 | 0.0608 | 0.2121 | 0.4328 | 0.0000 | 0.750 |
| 32 | 3.82 | 0.0749 | 0.2860 | 0.5896 | 0.0000 | 0.556 |
| 33 | 3.87 | 0.0773 | 0.3050 | 0.6314 | 0.0001 | 0.522 |
| 34 | 3.89 | 0.0862 | 0.3517 | 0.7308 | 0.0000 | 0.453 |
| 35 | 4.02 | 0.0792 | 0.3055 | 0.6308 | 0.0000 | 0.521 |
| 36 | 4.15 | 0.0969 | 0.3476 | 0.7120 | 0.0000 | 0.458 |
| 37 | 4.16 | 0.0868 | 0.2986 | 0.6088 | 0.0000 | 0.533 |
| 38 | 4.28 | 0.0633 | 0.2715 | 0.5684 | 0.0000 | 0.586 |
| 39 | 4.35 | 0.0761 | 0.3390 | 0.7124 | 0.0000 | 0.469 |
| 40 | 4.37 | 0.1160 | 0.4867 | 1.0149 | 0.0000 | 0.327 |
| 41 | 4.52 | 0.1015 | 0.3449 | 0.7013 | 0.0000 | 0.461 |
| 42 | 4.56 | 0.0803 | 0.2657 | 0.5394 | 0.0000 | 0.599 |
| 43 | 5.00 | 0.0688 | 0.2332 | 0.4756 | 0.0000 | 0.683 |
| 44 | 5.14 | 0.0781 | 0.2586 | 0.5255 | 0.0000 | 0.615 |
| 45 | 5.16 | 0.0844 | 0.2935 | 0.5997 | 0.0000 | 0.542 |
| 46 | 5.19 | 0.0965 | 0.3581 | 0.7369 | 0.0000 | 0.444 |
| 47 | 5.26 | 0.0709 | 0.2076 | 0.4154 | 0.0000 | 0.766 |
| 48 | 5.37 | 0.0749 | 0.2310 | 0.4654 | 0.0000 | 0.689 |
| 49 | 5.38 | 0.0928 | 0.3093 | 0.6292 | 0.0000 | 0.514 |
| 50 | 5.39 | 0.0865 | 0.2834 | 0.5754 | 0.0000 | 0.562 |
| 51 | 5.81 | 0.0932 | 0.3127 | 0.6371 | 0.0000 | 0.509 |
| 52 | 5.95 | 0.0975 | 0.2893 | 0.5808 | 0.0000 | 0.550 |
| 53 | 5.99 | 0.0997 | 0.2980 | 0.5988 | 0.0000 | 0.534 |
| 54 | 6.06 | 0.0801 | 0.2398 | 0.4816 | 0.0000 | 0.664 |
| 55 | 6.19 | 0.1364 | 0.4414 | 0.8958 | 0.0000 | 0.361 |
| 56 | 6.21 | 0.0917 | 0.2692 | 0.5392 | 0.0000 | 0.591 |
| 57 | 6.35 | 0.1047 | 0.2983 | 0.5955 | 0.0000 | 0.534 |
| 58 | 6.37 | 0.0804 | 0.2356 | 0.4724 | 0.0000 | 0.675 |
| 59 | 6.53 | 0.0951 | 0.2583 | 0.5121 | 0.0000 | 0.616 |
| 60 | 6.57 | 0.0822 | 0.2352 | 0.4700 | 0.0000 | 0.677 |
| 61 | 6.63 | 0.0776 | 0.2101 | 0.4164 | 0.0000 | 0.757 |
| 62 | 6.85 | 0.0823 | 0.2215 | 0.4388 | 0.0000 | 0.718 |
| 63 | 6.94 | 0.1027 | 0.3036 | 0.6093 | 0.0000 | 0.524 |
| 64 | 7.11 | 0.0874 | 0.2580 | 0.5178 | 0.0000 | 0.617 |
| 65 | 7.23 | 0.1006 | 0.2981 | 0.5986 | 0.0000 | 0.534 |
| 66 | 7.27 | 0.0463 | 0.1375 | 0.2759 | 0.0000 | 1.16 |
| 67 | 7.28 | 0.0480 | 0.1435 | 0.2885 | 0.0000 | 1.11 |
| 68 | 7.49 | 0.1048 | 0.3106 | 0.6237 | 0.0000 | 0.512 |
| 69 | 7.76 | 0.1776 | 0.4768 | 0.9445 | 0.0002 | 0.334 |
| 70 | 7.92 | 0.1106 | 0.2865 | 0.5647 | 0.0000 | 0.556 |
| 71 | 8.30 | 0.1667 | 0.4139 | 0.8111 | 0.0000 | 0.385 |
| 72 | 8.38 | 0.2424 | 0.5906 | 1.1543 | 0.0000 | 0.269 |
| 73 | 8.65 | 0.4754 | 1.1510 | 2.2478 | 0.0025 | 0.138 |
| 74 | 8.80 | 0.4765 | 1.1595 | 2.2660 | 0.0039 | 0.137 |
| 75 | 9.27 | 0.5230 | 1.2185 | 2.3663 | 0.0061 | 0.130 |
| 76 | 9.43 | 0.4600 | 1.0615 | 2.0584 | 0.0000 | 0.150 |
| 77 | 9.94 | 0.2527 | 0.5884 | 1.1418 | 0.0011 | 0.270 |
| 78 | 9.95 | 0.1892 | 0.4443 | 0.8633 | 0.0031 | 0.356 |
| 79 | 10.44 | 0.1930 | 0.4291 | 0.8269 | 0.0007 | 0.370 |
| 80 | 10.47 | 0.2176 | 0.4914 | 0.9489 | 0.0049 | 0.321 |
| 81 | 10.49 | 0.1778 | 0.4005 | 0.7730 | 0.0055 | 0.392 |
| 82 | 10.66 | 0.1788 | 0.3971 | 0.7651 | 0.0020 | 0.399 |
| 83 | 10.80 | 0.1798 | 0.3952 | 0.7602 | 0.0047 | 0.398 |
| 84 | 11.35 | 0.2136 | 0.4740 | 0.9123 | 0.0007 | 0.335 |

Over the whole mesh at 300 K, with the branches numbered by frequency and the means weighted by heat capacity:

| Branch | Mean THz | Heat capacity (kJ/(m³ K)) | Mean speed (km/s) | Mean width (THz) | Particle conductivity (mW/(m K)) |
| --- | --- | --- | --- | --- | --- |
| 1 | 1.26 | 22.8 | 1.275 | 0.0678 | 89.3 |
| 2 | 1.36 | 22.8 | 1.391 | 0.0607 | 116.8 |
| 3 | 1.50 | 22.8 | 1.096 | 0.0708 | 79.0 |
| 4 | 1.63 | 22.9 | 1.032 | 0.0733 | 60.8 |
| 5 | 1.72 | 22.8 | 0.820 | 0.0756 | 24.3 |
| 6 | 1.82 | 22.8 | 0.735 | 0.0809 | 17.8 |
| 7 | 1.93 | 22.8 | 0.681 | 0.0735 | 11.4 |
| 8 | 2.01 | 22.8 | 0.700 | 0.0711 | 11.1 |
| 9 | 2.10 | 22.8 | 0.665 | 0.0719 | 10.2 |
| 10 | 2.17 | 22.8 | 0.669 | 0.0738 | 11.1 |
| 11 | 2.24 | 22.7 | 0.519 | 0.0786 | 5.7 |
| 12 | 2.31 | 22.7 | 0.480 | 0.0840 | 4.6 |
| 13 | 2.38 | 22.7 | 0.548 | 0.0870 | 5.3 |
| 14 | 2.44 | 22.7 | 0.474 | 0.0853 | 4.4 |
| 15 | 2.51 | 22.7 | 0.453 | 0.0822 | 4.0 |
| 16 | 2.57 | 22.7 | 0.378 | 0.0846 | 2.6 |
| 17 | 2.67 | 22.6 | 0.515 | 0.0983 | 4.3 |
| 18 | 2.73 | 22.6 | 0.498 | 0.1022 | 4.0 |
| 19 | 2.80 | 22.6 | 0.487 | 0.1092 | 3.4 |
| 20 | 2.88 | 22.6 | 0.518 | 0.1256 | 3.2 |
| 21 | 2.97 | 22.6 | 0.570 | 0.1340 | 3.9 |
| 22 | 3.05 | 22.5 | 0.631 | 0.1493 | 4.0 |
| 23 | 3.12 | 22.5 | 0.474 | 0.1505 | 2.6 |
| 24 | 3.18 | 22.5 | 0.548 | 0.1592 | 2.7 |
| 25 | 3.25 | 22.5 | 0.497 | 0.1727 | 2.1 |
| 26 | 3.35 | 22.4 | 0.531 | 0.1675 | 2.5 |
| 27 | 3.44 | 22.4 | 0.555 | 0.1813 | 2.6 |
| 28 | 3.53 | 22.4 | 0.474 | 0.1963 | 1.8 |
| 29 | 3.61 | 22.4 | 0.380 | 0.2127 | 1.0 |
| 30 | 3.67 | 22.3 | 0.419 | 0.2093 | 1.3 |
| 31 | 3.74 | 22.3 | 0.348 | 0.2167 | 0.9 |
| 32 | 3.81 | 22.3 | 0.417 | 0.2273 | 1.4 |
| 33 | 3.91 | 22.3 | 0.524 | 0.2513 | 1.8 |
| 34 | 4.00 | 22.2 | 0.434 | 0.2580 | 1.2 |
| 35 | 4.07 | 22.2 | 0.456 | 0.2693 | 1.1 |
| 36 | 4.15 | 22.2 | 0.481 | 0.2724 | 1.3 |
| 37 | 4.24 | 22.1 | 0.457 | 0.2873 | 1.1 |
| 38 | 4.31 | 22.1 | 0.485 | 0.2913 | 1.3 |
| 39 | 4.41 | 22.1 | 0.457 | 0.3157 | 1.1 |
| 40 | 4.50 | 22.0 | 0.483 | 0.2946 | 1.2 |
| 41 | 4.63 | 22.0 | 0.603 | 0.3046 | 1.6 |
| 42 | 4.75 | 21.9 | 0.611 | 0.3167 | 1.6 |
| 43 | 4.87 | 21.9 | 0.448 | 0.3260 | 1.0 |
| 44 | 4.98 | 21.8 | 0.452 | 0.3434 | 0.8 |
| 45 | 5.07 | 21.8 | 0.370 | 0.3192 | 0.6 |
| 46 | 5.17 | 21.7 | 0.364 | 0.3268 | 0.6 |
| 47 | 5.27 | 21.7 | 0.524 | 0.3425 | 1.2 |
| 48 | 5.39 | 21.6 | 0.421 | 0.3381 | 0.7 |
| 49 | 5.56 | 21.5 | 0.465 | 0.3067 | 1.0 |
| 50 | 5.65 | 21.5 | 0.504 | 0.2968 | 1.2 |
| 51 | 5.81 | 21.4 | 0.349 | 0.3225 | 0.7 |
| 52 | 5.90 | 21.4 | 0.387 | 0.3028 | 0.8 |
| 53 | 5.98 | 21.3 | 0.310 | 0.3064 | 0.5 |
| 54 | 6.07 | 21.3 | 0.420 | 0.3016 | 0.8 |
| 55 | 6.17 | 21.2 | 0.280 | 0.3086 | 0.4 |
| 56 | 6.26 | 21.2 | 0.322 | 0.3222 | 0.5 |
| 57 | 6.33 | 21.1 | 0.315 | 0.3182 | 0.5 |
| 58 | 6.41 | 21.1 | 0.302 | 0.3098 | 0.4 |
| 59 | 6.50 | 21.0 | 0.344 | 0.2952 | 0.6 |
| 60 | 6.59 | 21.0 | 0.360 | 0.2743 | 0.7 |
| 61 | 6.67 | 20.9 | 0.368 | 0.2681 | 0.7 |
| 62 | 6.75 | 20.9 | 0.383 | 0.2542 | 0.9 |
| 63 | 6.83 | 20.8 | 0.391 | 0.2769 | 0.8 |
| 64 | 6.90 | 20.8 | 0.413 | 0.2752 | 0.9 |
| 65 | 7.02 | 20.7 | 0.464 | 0.2500 | 1.3 |
| 66 | 7.10 | 20.7 | 0.474 | 0.2369 | 1.4 |
| 67 | 7.19 | 20.6 | 0.518 | 0.2115 | 2.3 |
| 68 | 7.25 | 20.6 | 0.549 | 0.2220 | 2.2 |
| 69 | 7.61 | 20.3 | 0.482 | 0.3630 | 0.9 |
| 70 | 7.66 | 20.3 | 0.529 | 0.3184 | 1.2 |
| 71 | 7.90 | 20.2 | 0.761 | 0.5161 | 1.4 |
| 72 | 7.94 | 20.1 | 0.789 | 0.5144 | 1.5 |
| 73 | 8.80 | 19.5 | 0.409 | 1.3016 | 0.2 |
| 74 | 8.93 | 19.4 | 0.467 | 1.2615 | 0.2 |
| 75 | 9.25 | 19.2 | 0.363 | 1.2729 | 0.1 |
| 76 | 9.68 | 18.9 | 0.522 | 0.9239 | 0.4 |
| 77 | 9.99 | 18.7 | 0.251 | 0.5168 | 0.2 |
| 78 | 10.07 | 18.6 | 0.268 | 0.5111 | 0.2 |
| 79 | 10.23 | 18.5 | 0.465 | 0.5034 | 0.5 |
| 80 | 10.48 | 18.3 | 0.474 | 0.4569 | 0.7 |
| 81 | 10.59 | 18.2 | 0.590 | 0.4465 | 1.1 |
| 82 | 10.83 | 18.0 | 0.615 | 0.3984 | 1.1 |
| 83 | 11.03 | 17.8 | 0.937 | 0.4270 | 2.3 |
| 84 | 11.20 | 17.7 | 1.040 | 0.4051 | 2.9 |

The heat capacity comes to 1.80 MJ/(m³ K), and the last column to 0.552 W/(m K). The mean mode moves at 0.53 km/s and has a width of 0.28 THz, against a mean spacing between branches of 11.67/84 = 0.14 THz. Weighted by the particle conductivity, the median speed is 1.95 km/s, the median lifetime 3.9 ps and the median mean free path 7.8 nm.

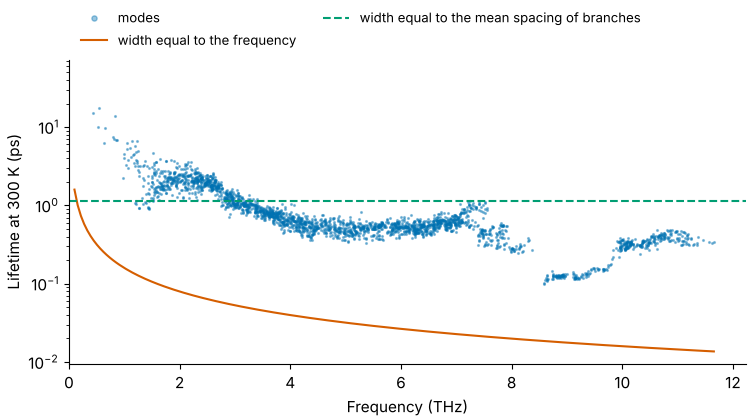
The lifetimes at 300 K of 2,500 modes of S4, picked at random from the mesh's distinct wave vectors. Modes below the dashed line overlap their neighbours, as do some above it where branches crowd. Below the solid line a mode would hardly oscillate, and none of those drawn lies there.

#### The conductivity

Conductivities are in W/(m K). x, y and z are the Cartesian axes in which the conventional cell's unit vectors are a = (−1.000, 0.000, 0.000), b = (0.000, 1.000, 0.000), c = (−0.006, 0.000, −1.000).

| T (K) | xx | yy | zz | yz | xz | xy | Mean as particles | Mean between branches | Mean in total | Width ÷ frequency, capped at 100%, mean by heat capacity |
| --- | --- | --- | --- | --- | --- | --- | --- | --- | --- | --- |
| 50 | 3.019 | 7.780 | 3.507 | 0.000 | 0.330 | 0.001 | 4.715 | 0.053 | 4.769 | 0.5% |
| 100 | 1.455 | 3.130 | 1.432 | 0.000 | 0.128 | 0.000 | 1.820 | 0.185 | 2.006 | 1.5% |
| 150 | 1.095 | 2.103 | 1.019 | 0.000 | 0.086 | 0.000 | 1.143 | 0.262 | 1.406 | 2.5% |
| 200 | 0.929 | 1.653 | 0.849 | 0.000 | 0.068 | 0.000 | 0.840 | 0.303 | 1.143 | 3.4% |
| 300 | 0.761 | 1.226 | 0.696 | 0.000 | 0.052 | 0.000 | 0.552 | 0.342 | 0.894 | 5.3% |
| 400 | 0.673 | 1.015 | 0.623 | 0.000 | 0.043 | 0.000 | 0.412 | 0.358 | 0.770 | 7.1% |
| 500 | 0.618 | 0.887 | 0.578 | 0.000 | 0.038 | 0.000 | 0.329 | 0.365 | 0.694 | 8.9% |
| 600 | 0.578 | 0.801 | 0.548 | 0.000 | 0.034 | 0.000 | 0.274 | 0.368 | 0.642 | 10.7% |
| 750 | 0.535 | 0.712 | 0.515 | 0.000 | 0.030 | 0.000 | 0.219 | 0.368 | 0.587 | 13.4% |
| 900 | 0.503 | 0.651 | 0.491 | 0.000 | 0.027 | 0.000 | 0.182 | 0.366 | 0.548 | 16.1% |

At 300 K the principal values are 0.667, 0.789 and 1.23, and the terms between branches give 38% of the mean. From 300 to 600 K the mean goes as T to the power −0.48, where particles with a classical heat capacity would give −1. The value at 50 K hangs on few modes, and is the least sure.

With the heat capacity C, the mean conductivity gives the diffusivity κ/C, which sets how fast a change of temperature spreads, and the effusivity √(κC), which sets how much heat a surface takes up.

| T (K) | κ (W/(m K)) | C (MJ/(m³ K)) | Diffusivity (mm²/s) | Effusivity (W √s/(m² K)) |
| --- | --- | --- | --- | --- |
| 100 | 2.01 | 1.19 | 1.68 | 1550 |
| 300 | 0.894 | 1.80 | 0.497 | 1270 |
| 600 | 0.642 | 1.90 | 0.339 | 1100 |

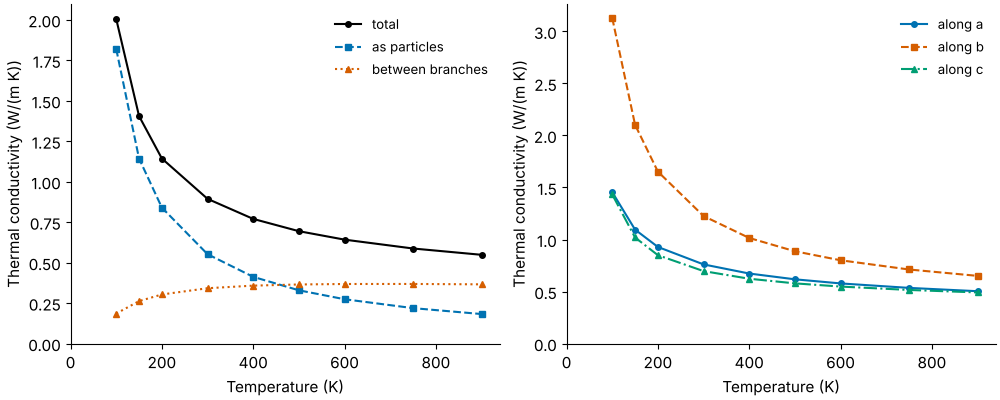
The lattice's thermal conductivity of S4, from the first run (on a mesh, with Lorentzian lines), as the mean over directions with its two parts (left), and in total along the conventional cell's axes (right).

#### Which phonons carry it

| Frequency (THz) | Particle conductivity at 300 K (mW/(m K)) |
| --- | --- |
| 0.00 to 0.58 | 45.9 |
| 0.58 to 1.17 | 181.3 |
| 1.17 to 1.75 | 145.1 |
| 1.75 to 2.34 | 71.4 |
| 2.34 to 2.92 | 30.2 |
| 2.92 to 3.51 | 20.4 |
| 3.51 to 4.09 | 9.9 |
| 4.09 to 4.68 | 7.6 |
| 4.68 to 5.26 | 5.6 |
| 5.26 to 5.85 | 4.2 |
| 5.85 to 6.43 | 3.9 |
| 6.43 to 7.01 | 5.4 |
| 7.01 to 7.60 | 7.4 |
| 7.60 to 8.18 | 3.9 |
| 8.18 to 8.77 | 0.3 |
| 8.77 to 9.35 | 0.4 |
| 9.35 to 9.94 | 0.4 |
| 9.94 to 10.52 | 1.5 |
| 10.52 to 11.11 | 4.4 |
| 11.11 to 11.69 | 3.0 |

| Mean free path up to (nm) | Share of the particle conductivity |
| --- | --- |
| 0.12 | 0.3% |
| 0.24 | 1.9% |
| 0.48 | 7.9% |
| 0.96 | 15.1% |
| 1.9 | 25.5% |
| 3.9 | 36.1% |
| 7.7 | 49.1% |
| 15 | 63.8% |
| 31 | 82.8% |
| 62 | 94.2% |

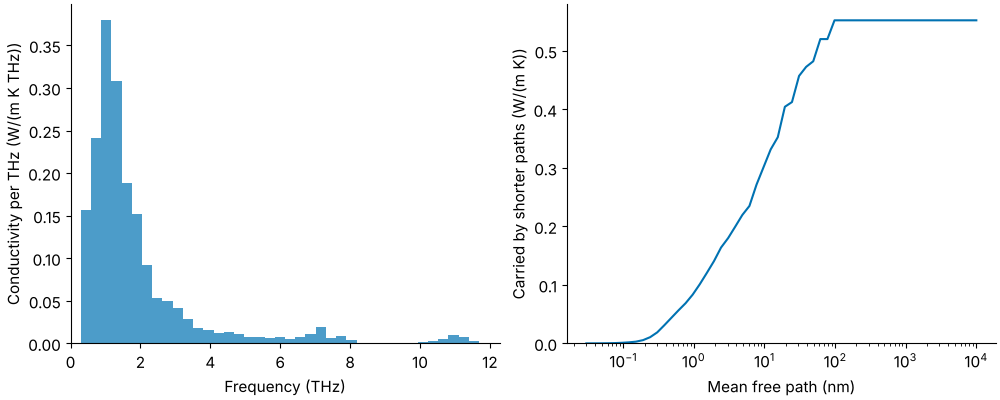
Which phonons of S4 carry the particle part of the conductivity at 300 K, by frequency (left) and accumulated over mean free path (right). Half of it comes from under 1.2 THz, and half from paths shorter than 7.8 nm.

Walls a distance L apart add a rate of about v/L to each mode. This is the mean conductivity with them, taking the terms between branches as unchanged, beside that of an isotopically pure crystal.

| T (K) | Large crystal | L = 10 nm | L = 30 nm | L = 100 nm | L = 1,000 nm | No isotopes |
| --- | --- | --- | --- | --- | --- | --- |
| 100 | 2.01 | 0.774 | 1.10 | 1.46 | 1.90 | 2.01 |
| 300 | 0.894 | 0.651 | 0.747 | 0.826 | 0.885 | 0.895 |
| 600 | 0.642 | 0.554 | 0.595 | 0.623 | 0.640 | 0.642 |

#### Convergence

At 300 K, as means over directions in W/(m K):

| Run | Wave vectors | Range of the constants (Å) | As particles | Between branches | Total |
| --- | --- | --- | --- | --- | --- |
| Main | 192 | 6.02 | 0.552 | 0.342 | 0.894 |
| Coarser mesh | 84 | 6.02 | 0.446 | 0.354 | 0.800 |
| Coarser mesh and shorter range | 84 | 4.94 | 0.457 | 0.353 | 0.810 |

The bar below also uses the test against r²SCAN+rVV10 that was made for the thermal expansion, in which the potential's harmonic forces were 0.96 times DFT's, and its anharmonic ones 0.93 times.

The runs' differences give an error bar on the mean at 300 K. Where the finer mesh gives more, what a mesh misses is taken to go as its spacing. The particle part goes as the harmonic constants to the power 3.5, over the square of the cubic ones, and the coherence roughly as the root of the harmonic ones. Scaling each set to match DFT's forces gives the last two rows.

| Source | Arithmetic | Change (W/(m K)) |
| --- | --- | --- |
| Mesh, carried on to an endless one | (0.894 − 0.800)/(∛(192/84) − 1) | 0.296 |
| Range of the constants | 0.810 − 0.800 | 0.010 |
| The potential against DFT, in the particle part | 0.552 × (0.93²/0.96^3.5 − 1) | −0.001 |
| The potential against DFT, in the coherence | 0.342 × (1/√0.96 − 1) | 0.007 |

The root of the sum of their squares is 0.296 W/(m K).

A finite mesh misses the longest sound waves, and relaxation times treat collisions that keep the crystal momentum as if they resisted the flow. Both tend to make the value too low, and leaving out four-phonon scattering and defects makes it too high.

### The polymorph's values

At 300 K the mean is 0.9 ± 0.3 W/(m K). That bar is the mean's alone, and covers the mesh and the range of the third-order constants, and the potential's difference from DFT. It doesn't cover the harmonic supercell's size, four-phonon scattering, the shift of frequencies with temperature or defects, which may matter more.

At 300 K S4 conducts 0.761, 1.23 and 0.697 W/(m K) along its conventional axes a, b and c. Half of its particle part comes from mean free paths under 7.8 nm, and grains of 30 nm would bring the mean down to 0.747 W/(m K).

In S4 a coarser mesh changes the value at 300 K by −11%, so it isn't converged to better than that. In S4 45% of the rms force at 600 K isn't harmonic, so its values at that temperature and above are rough. No separate long-range electric term is added to the phonons, so the splitting of longitudinal from transverse optical modes is missing at Γ and rough near it. The values are for a perfect crystal, and assume that the phase survives at each temperature.



## Powder patterns and thermal motion of polymorph S4

DFT here is VASP in r²SCAN+rVV10.

The phonons here are calculated in the learned interatomic potential that was used for the structure search.

A powder pattern is how a laboratory would recognise the phase. The lines' places follow from the cell by Bragg's law, λ = 2d sin θ, and their strengths from the structure factor F = Σ f·exp(−2π² g·U·g)·exp(2πi g·r), summed over the atoms. Here g is the reciprocal vector of length 1/d, r an atom's place, U its tensor of mean square displacements, and f its scattering strength. For X-rays f starts at the atomic number and falls with sin θ/λ, and for neutrons it's a fixed length, which doesn't grow with the atomic number. Both come from standard tables for neutral, natural atoms. The wavelength is set to λ = 1.5406 Å (copper Kα₁) throughout.

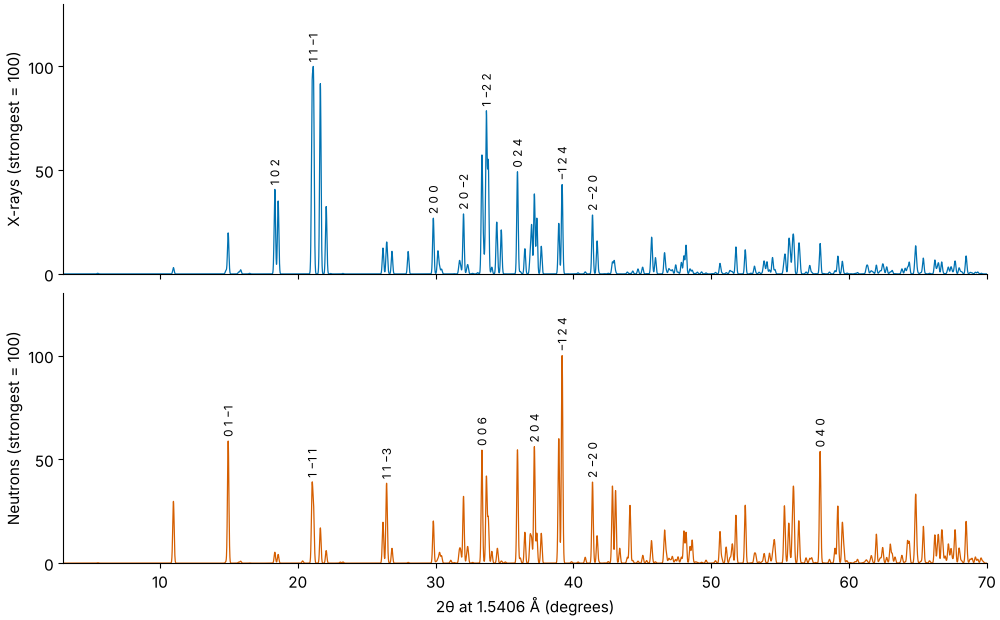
The calculated powder pattern of S4, for X-rays (top) and neutrons (bottom). Lines are given a full width of 0.12°, and some strong peaks are labelled, in the conventional cell of S4, by the reflection that adds the most at their top.

### Polymorph S4

DFT's static cell, in P1, has a = 5.902, b = 6.320 and c = 15.966 Å, with α = 90.0°, β = 89.5° and γ = 90.0°. The thermal strain comes from the learned potential's phonons in twelve strained cells. To first order it is the elastic compliance times Σ E·γ/V, where E is a mode's energy with its zero-point part, γ its Grüneisen tensor and V the volume. At 300 K that gives 1.39%, 0.72% and 0.85% along a, b and c. The cell then has a = 5.984, b = 6.365 and c = 16.102 Å, with α = 90.0°, β = 89.2° and γ = 90.0°, which is 3.0% larger in volume. The fractional coordinates are left as DFT's.

#### Thermal motion

An atom of mass m has U = Σ E·e·e*/(m·ω²), averaged over the mesh's wave vectors and summed over the branches, where E is a mode's energy with its zero-point part and e the atom's part of its eigenvector. These come from the learned potential's harmonic phonons, on a mesh of 12×12×4. A finite mesh misses a little of the longest waves' motion. At 300 K the distinct sites have the following, in Å², with B = 8π²U for the mean.

| Element and Wyckoff letter | x | y | z | Least U | Middle | Greatest | Mean U | B |
| --- | --- | --- | --- | --- | --- | --- | --- | --- |
| O a | 0.2693 | 0.7114 | 0.7022 | 0.0112 | 0.0130 | 0.0133 | 0.0125 | 0.99 |
| O a | 0.2943 | 0.2107 | 0.2022 | 0.0113 | 0.0122 | 0.0137 | 0.0124 | 0.98 |
| O a | 0.7885 | 0.2126 | 0.3400 | 0.0112 | 0.0125 | 0.0137 | 0.0125 | 0.99 |
| O a | 0.7976 | 0.7110 | 0.8397 | 0.0113 | 0.0122 | 0.0136 | 0.0124 | 0.98 |
| Na a | 0.5340 | 0.4954 | 0.7711 | 0.0148 | 0.0193 | 0.0259 | 0.0200 | 1.58 |
| Na a | 0.0298 | 0.4752 | 0.7688 | 0.0152 | 0.0155 | 0.0186 | 0.0164 | 1.29 |
| Na a | 0.5169 | 0.4370 | 0.2781 | 0.0145 | 0.0174 | 0.0239 | 0.0186 | 1.47 |
| Na a | 0.0221 | 0.4368 | 0.2660 | 0.0145 | 0.0172 | 0.0224 | 0.0180 | 1.42 |
| Na a | 0.2314 | 0.9690 | 0.0974 | 0.0144 | 0.0211 | 0.0460 | 0.0272 | 2.14 |
| Na a | 0.7207 | 0.4576 | 0.4426 | 0.0143 | 0.0209 | 0.0415 | 0.0256 | 2.02 |
| Na a | 0.7256 | 0.9500 | 0.9446 | 0.0144 | 0.0214 | 0.0456 | 0.0271 | 2.14 |
| Na a | 0.9348 | 0.7116 | 0.6119 | 0.0199 | 0.0224 | 0.0403 | 0.0276 | 2.18 |
| Na a | 0.1242 | 0.2121 | 0.4290 | 0.0203 | 0.0223 | 0.0400 | 0.0275 | 2.17 |
| Na a | 0.1474 | 0.7105 | 0.9164 | 0.0202 | 0.0213 | 0.0514 | 0.0310 | 2.44 |
| Na a | 0.5169 | 0.9850 | 0.2787 | 0.0146 | 0.0173 | 0.0240 | 0.0186 | 1.47 |
| Na a | 0.2280 | 0.4479 | 0.0966 | 0.0144 | 0.0213 | 0.0457 | 0.0271 | 2.14 |
| Na a | 0.7182 | 0.9711 | 0.4434 | 0.0141 | 0.0208 | 0.0417 | 0.0255 | 2.02 |
| Na a | 0.3444 | 0.4699 | 0.5995 | 0.0143 | 0.0216 | 0.0424 | 0.0261 | 2.06 |
| Na a | 0.3430 | 0.9548 | 0.6000 | 0.0142 | 0.0215 | 0.0427 | 0.0261 | 2.06 |
| Na a | 0.7238 | 0.4726 | 0.9445 | 0.0143 | 0.0212 | 0.0458 | 0.0271 | 2.14 |
| Na a | 0.5340 | 0.9261 | 0.7713 | 0.0148 | 0.0193 | 0.0259 | 0.0200 | 1.58 |
| Na a | 0.0297 | 0.9472 | 0.7689 | 0.0152 | 0.0155 | 0.0186 | 0.0164 | 1.30 |
| Na a | 0.6489 | 0.2109 | 0.1268 | 0.0202 | 0.0217 | 0.0495 | 0.0305 | 2.41 |
| Na a | 0.0216 | 0.9882 | 0.2662 | 0.0146 | 0.0171 | 0.0223 | 0.0180 | 1.42 |
| Sb a | 0.2453 | 0.7122 | 0.4235 | 0.0111 | 0.0123 | 0.0145 | 0.0126 | 1.00 |
| Sb a | 0.7589 | 0.7110 | 0.1227 | 0.0111 | 0.0129 | 0.0164 | 0.0135 | 1.07 |
| Sb a | 0.8085 | 0.2118 | 0.6181 | 0.0112 | 0.0116 | 0.0160 | 0.0129 | 1.02 |
| Sb a | 0.2646 | 0.2105 | 0.9191 | 0.0112 | 0.0129 | 0.0164 | 0.0135 | 1.07 |

| T (K) | Mean U of O | Mean U of Na | Mean U of Sb |
| --- | --- | --- | --- |
| 0 | 0.0042 | 0.0055 | 0.0019 |
| 100 | 0.0058 | 0.0093 | 0.0047 |
| 200 | 0.0089 | 0.0163 | 0.0089 |
| 300 | 0.0125 | 0.0237 | 0.0131 |
| 400 | 0.0161 | 0.0313 | 0.0175 |
| 600 | 0.0237 | 0.0466 | 0.0261 |
| 900 | 0.0352 | 0.0696 | 0.0391 |

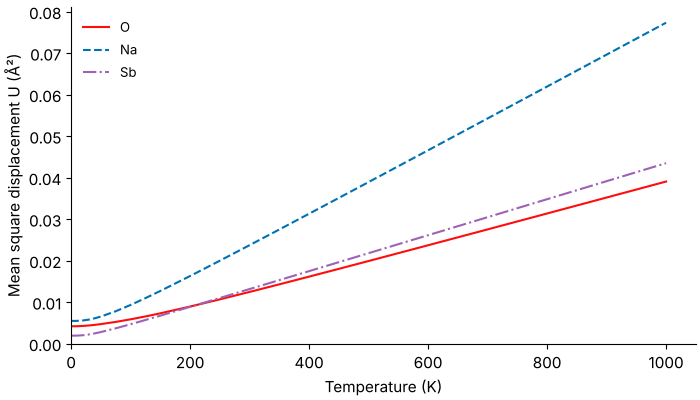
The harmonic mean square displacement along one direction in S4, averaged over directions and over each element's atoms. What remains at 0 K is zero-point motion.

#### The strongest X-ray line, worked through

For 0 0 6, d = 2.6834 Å, so 2θ = 33.36° and sin θ/λ = 0.1863 per Å. Each element's sum is over its atoms in the calculated cell of 28, and holds their phases and thermal factors.

| Element | f (electrons) | Sum, real part | Imaginary part |
| --- | --- | --- | --- |
| O | 5.86 | 2.315 | 2.354 |
| Na | 8.53 | −12.473 | −12.696 |
| Sb | 41.78 | −2.228 | −2.230 |

Adding f times each sum gives |F| = 264.1 electrons. The line's strength is |F|² times the number of equivalent reflections, 2, times the Lorentz and polarisation factor (1 + cos²2θ)/(sin²θ·cos θ) = 21.5. Neutrons have the same form without the factor 1 + cos²2θ.

#### Lines

From 2θ = 3.1° to 70°, 306 distinct reflections reach 1% of the strongest for X-rays or for neutrons. These are the 150 strongest. Reflections that overlap are listed apart.

| h k l | d (Å) | 2θ (°) | Equivalents | X-ray F (electrons) | X-ray strength (strongest = 100) | Neutron F (fm) | Neutron strength (strongest = 100) |
| --- | --- | --- | --- | --- | --- | --- | --- |
| 0 0 2 | 8.0503 | 10.98 | 2 | 19.6 | 5.5 | 15.8 | 53.1 |
| 0 1 1 | 5.9204 | 14.95 | 2 | 48.3 | 17.9 | 21.4 | 52.4 |
| 0 1 −1 | 5.9184 | 14.96 | 2 | 48.2 | 17.8 | 21.4 | 52.6 |
| 1 0 2 | 4.8338 | 18.34 | 2 | 120.6 | 73.5 | 11.1 | 9.4 |
| 1 0 −2 | 4.7716 | 18.58 | 2 | 113.6 | 63.5 | 10.0 | 7.5 |
| 1 1 1 | 4.2196 | 21.04 | 2 | 138.9 | 73.5 | 23.3 | 32.1 |
| 1 −1 1 | 4.2178 | 21.05 | 2 | 138.6 | 73.0 | 23.1 | 31.4 |
| 1 1 −1 | 4.1980 | 21.15 | 2 | 144.1 | 78.2 | 19.7 | 22.5 |
| −1 1 1 | 4.1976 | 21.15 | 2 | 144.3 | 78.4 | 19.8 | 22.9 |
| 0 1 3 | 4.1040 | 21.64 | 2 | 152.1 | 83.1 | 16.4 | 15.1 |
| 0 1 −3 | 4.1021 | 21.65 | 2 | 152.5 | 83.4 | 16.6 | 15.4 |
| 0 0 4 | 4.0252 | 22.07 | 2 | 130.1 | 58.4 | 14.1 | 10.6 |
| 1 1 3 | 3.4012 | 26.18 | 2 | 68.4 | 11.3 | 21.3 | 17.6 |
| 1 −1 3 | 3.3995 | 26.19 | 2 | 68.7 | 11.4 | 21.5 | 17.8 |
| −1 1 3 | 3.3680 | 26.44 | 2 | 68.2 | 11.0 | 29.3 | 32.6 |
| 1 1 −3 | 3.3675 | 26.45 | 2 | 68.3 | 11.0 | 29.4 | 32.8 |
| 1 0 4 | 3.3609 | 26.50 | 2 | 62.5 | 9.2 | 12.5 | 5.9 |
| 1 0 −4 | 3.3191 | 26.84 | 2 | 92.9 | 19.7 | 18.6 | 12.7 |
| 0 2 0 | 3.1826 | 28.01 | 2 | 96.8 | 19.5 | 4.3 | 0.6 |
| 2 0 0 | 2.9918 | 29.84 | 2 | 163.1 | 48.5 | 34.7 | 36.2 |
| 0 2 2 | 2.9602 | 30.17 | 2 | 73.7 | 9.7 | 7.4 | 1.6 |
| 0 2 −2 | 2.9592 | 30.18 | 2 | 75.3 | 10.1 | 8.0 | 1.9 |
| 2 0 1 | 2.9487 | 30.29 | 2 | 59.2 | 6.2 | 16.7 | 8.1 |
| 2 0 2 | 2.8169 | 31.74 | 2 | 69.1 | 7.6 | 16.5 | 7.3 |
| 2 0 −2 | 2.7921 | 32.03 | 2 | 182.6 | 52.2 | 46.7 | 57.4 |
| 0 0 6 | 2.6834 | 33.36 | 2 | 264.1 | 100.0 | 63.0 | 97.0 |
| 2 1 1 | 2.6759 | 33.46 | 2 | 92.5 | 12.2 | 4.6 | 0.5 |
| 2 −1 1 | 2.6752 | 33.47 | 2 | 91.7 | 12.0 | 4.9 | 0.6 |
| 2 1 −1 | 2.6650 | 33.60 | 2 | 71.4 | 7.2 | 0.8 | 0.0 |
| −2 1 1 | 2.6647 | 33.61 | 2 | 72.1 | 7.3 | 1.0 | 0.0 |
| 1 2 2 | 2.6588 | 33.68 | 2 | 220.8 | 68.5 | 39.1 | 36.6 |
| 1 −2 2 | 2.6576 | 33.70 | 2 | 222.2 | 69.2 | 39.9 | 38.1 |
| −1 2 2 | 2.6478 | 33.83 | 2 | 184.3 | 47.2 | 27.7 | 18.3 |
| 1 2 −2 | 2.6476 | 33.83 | 2 | 185.5 | 47.9 | 28.4 | 19.2 |
| 2 0 3 | 2.6284 | 34.08 | 2 | 65.5 | 5.9 | 20.8 | 10.1 |
| 1 1 5 | 2.6030 | 34.43 | 2 | 123.2 | 20.3 | 5.0 | 0.6 |
| 1 −1 5 | 2.6019 | 34.44 | 2 | 122.7 | 20.2 | 5.3 | 0.6 |
| 2 0 −3 | 2.5983 | 34.49 | 2 | 80.6 | 8.7 | 22.9 | 12.1 |
| −1 1 5 | 2.5784 | 34.77 | 2 | 121.1 | 19.2 | 5.3 | 0.6 |
| 1 1 −5 | 2.5778 | 34.77 | 2 | 121.0 | 19.2 | 5.6 | 0.7 |
| 0 2 4 | 2.4971 | 35.94 | 2 | 191.1 | 44.5 | 47.5 | 48.0 |
| 0 2 −4 | 2.4959 | 35.95 | 2 | 189.0 | 43.5 | 46.5 | 46.0 |
| 1 0 6 | 2.4609 | 36.48 | 2 | 136.5 | 22.0 | 35.8 | 26.5 |
| 1 0 −6 | 2.4362 | 36.86 | 2 | 111.5 | 14.3 | 33.2 | 22.4 |
| 2 1 3 | 2.4298 | 36.97 | 2 | 134.8 | 20.8 | 22.1 | 9.8 |
| 2 −1 3 | 2.4290 | 36.98 | 2 | 135.1 | 20.9 | 22.2 | 10.0 |
| 2 0 4 | 2.4169 | 37.17 | 2 | 247.8 | 69.5 | 70.7 | 100.0 |
| 2 1 −3 | 2.4056 | 37.35 | 2 | 147.3 | 24.3 | 25.5 | 12.9 |
| −2 1 3 | 2.4056 | 37.35 | 2 | 146.8 | 24.1 | 25.3 | 12.7 |
| 2 0 −4 | 2.3858 | 37.67 | 2 | 148.0 | 24.1 | 36.2 | 25.6 |
| 1 2 4 | 2.3115 | 38.93 | 2 | 148.7 | 22.6 | 54.6 | 55.0 |
| 1 −2 4 | 2.3103 | 38.95 | 2 | 148.4 | 22.5 | 54.5 | 54.6 |
| −1 2 4 | 2.2975 | 39.18 | 2 | 196.7 | 39.0 | 70.2 | 89.6 |
| 1 2 −4 | 2.2969 | 39.19 | 2 | 196.2 | 38.8 | 70.0 | 89.0 |
| 2 2 0 | 2.1802 | 41.38 | 2 | 168.4 | 25.3 | 45.2 | 33.7 |
| 2 −2 0 | 2.1796 | 41.39 | 2 | 168.2 | 25.2 | 45.1 | 33.5 |
| 0 1 7 | 2.1635 | 41.71 | 2 | 126.1 | 13.9 | 26.7 | 11.6 |
| 0 1 −7 | 2.1629 | 41.73 | 2 | 126.4 | 14.0 | 26.8 | 11.7 |
| 2 2 2 | 2.1098 | 42.83 | 2 | 68.3 | 3.9 | 45.6 | 32.3 |
| 2 −2 2 | 2.1089 | 42.85 | 2 | 67.2 | 3.7 | 45.2 | 31.7 |
| 2 2 −2 | 2.0990 | 43.06 | 2 | 29.9 | 0.7 | 44.9 | 31.0 |
| −2 2 2 | 2.0988 | 43.06 | 2 | 31.1 | 0.8 | 45.2 | 31.4 |
| 2 1 5 | 2.0853 | 43.36 | 2 | 10.2 | 0.1 | 20.5 | 6.4 |
| 2 −1 5 | 2.0847 | 43.37 | 2 | 11.1 | 0.1 | 20.8 | 6.6 |
| 0 2 6 | 2.0520 | 44.10 | 2 | 18.0 | 0.3 | 41.5 | 25.4 |
| 0 2 −6 | 2.0510 | 44.12 | 2 | 17.8 | 0.2 | 41.5 | 25.4 |
| 2 0 6 | 2.0112 | 45.04 | 2 | 70.7 | 3.7 | 20.8 | 6.1 |
| 1 3 1 | 1.9859 | 45.65 | 2 | 106.4 | 8.1 | 21.8 | 6.6 |
| 1 −3 1 | 1.9853 | 45.66 | 2 | 106.4 | 8.1 | 21.6 | 6.5 |
| 2 0 −6 | 1.9844 | 45.68 | 2 | 93.0 | 6.2 | 16.8 | 3.9 |
| 1 3 −1 | 1.9834 | 45.71 | 2 | 97.3 | 6.7 | 12.0 | 2.0 |
| −1 3 1 | 1.9833 | 45.71 | 2 | 96.8 | 6.7 | 11.9 | 2.0 |
| 0 3 3 | 1.9735 | 45.95 | 2 | 100.1 | 7.1 | 6.1 | 0.5 |
| 0 3 −3 | 1.9728 | 45.97 | 2 | 100.4 | 7.1 | 6.5 | 0.6 |
| 1 2 6 | 1.9473 | 46.60 | 2 | 116.9 | 9.3 | 32.3 | 14.0 |
| 1 −2 6 | 1.9463 | 46.63 | 2 | 118.4 | 9.6 | 33.2 | 14.7 |
| 3 0 2 | 1.9422 | 46.73 | 2 | 65.1 | 2.9 | 24.4 | 7.9 |
| 1 0 8 | 1.9154 | 47.43 | 2 | 109.7 | 7.9 | 14.3 | 2.7 |
| 1 0 −8 | 1.8998 | 47.84 | 2 | 124.8 | 10.0 | 19.8 | 5.0 |
| 3 1 1 | 1.8932 | 48.02 | 2 | 109.2 | 7.6 | 33.0 | 13.8 |
| 3 −1 1 | 1.8928 | 48.03 | 2 | 108.3 | 7.5 | 32.4 | 13.4 |
| 3 1 −1 | 1.8874 | 48.17 | 2 | 140.0 | 12.4 | 32.0 | 13.0 |
| −3 1 1 | 1.8872 | 48.18 | 2 | 140.5 | 12.5 | 32.3 | 13.2 |
| 1 3 3 | 1.8771 | 48.46 | 2 | 59.0 | 2.2 | 23.8 | 7.1 |
| 1 −3 3 | 1.8762 | 48.48 | 2 | 57.9 | 2.1 | 23.3 | 6.8 |
| −1 3 3 | 1.8713 | 48.62 | 2 | 51.7 | 1.7 | 28.2 | 10.0 |
| 1 3 −3 | 1.8710 | 48.62 | 2 | 51.1 | 1.6 | 28.0 | 9.8 |
| 3 1 3 | 1.8014 | 50.63 | 2 | 89.9 | 4.6 | 33.9 | 13.4 |
| 3 −1 3 | 1.8010 | 50.65 | 2 | 90.8 | 4.7 | 34.4 | 13.8 |
| 0 3 5 | 1.7721 | 51.53 | 2 | 38.9 | 0.8 | 26.6 | 8.0 |
| 0 3 −5 | 1.7713 | 51.55 | 2 | 38.3 | 0.8 | 26.1 | 7.7 |
| 2 1 7 | 1.7639 | 51.79 | 2 | 149.3 | 12.0 | 43.3 | 21.1 |
| 2 −1 7 | 1.7634 | 51.80 | 2 | 148.3 | 11.8 | 42.8 | 20.5 |
| −2 1 7 | 1.7426 | 52.47 | 2 | 142.4 | 10.6 | 47.8 | 25.1 |
| 2 1 −7 | 1.7424 | 52.47 | 2 | 142.0 | 10.5 | 47.5 | 24.8 |
| 2 0 8 | 1.6805 | 54.57 | 2 | 5.0 | 0.0 | 36.0 | 13.4 |
| 2 0 −8 | 1.6596 | 55.31 | 2 | 93.4 | 4.0 | 66.8 | 45.1 |
| 3 2 2 | 1.6581 | 55.36 | 2 | 124.6 | 7.2 | 17.5 | 3.1 |
| 3 −2 2 | 1.6576 | 55.38 | 2 | 125.2 | 7.2 | 17.8 | 3.2 |
| 2 3 3 | 1.6513 | 55.61 | 2 | 146.5 | 9.8 | 38.8 | 15.1 |
| 2 −3 3 | 1.6506 | 55.64 | 2 | 146.3 | 9.8 | 38.9 | 15.1 |
| 3 1 5 | 1.6480 | 55.73 | 2 | 124.3 | 7.0 | 12.6 | 1.6 |
| 3 −1 5 | 1.6476 | 55.75 | 2 | 124.9 | 7.1 | 12.9 | 1.7 |
| 2 3 −3 | 1.6434 | 55.90 | 2 | 154.4 | 10.8 | 41.1 | 16.8 |
| −2 3 3 | 1.6434 | 55.90 | 2 | 154.0 | 10.7 | 40.7 | 16.5 |
| 1 2 8 | 1.6415 | 55.97 | 2 | 175.9 | 13.9 | 53.8 | 28.6 |
| 1 −2 8 | 1.6407 | 56.00 | 2 | 177.0 | 14.1 | 54.2 | 29.1 |
| −1 2 8 | 1.6315 | 56.35 | 2 | 158.2 | 11.1 | 42.9 | 18.0 |
| 1 2 −8 | 1.6310 | 56.36 | 2 | 159.3 | 11.2 | 43.4 | 18.4 |
| 0 4 0 | 1.5913 | 57.90 | 2 | 244.2 | 24.9 | 97.4 | 89.2 |
| 3 0 −6 | 1.5905 | 57.93 | 2 | 62.1 | 1.6 | 27.0 | 6.8 |
| 3 2 4 | 1.5650 | 58.97 | 2 | 59.9 | 1.4 | 26.8 | 6.6 |
| 3 −2 4 | 1.5644 | 59.00 | 2 | 59.7 | 1.4 | 26.7 | 6.5 |
| 1 0 10 | 1.5601 | 59.18 | 2 | 66.9 | 1.8 | 46.4 | 19.6 |
| 0 3 7 | 1.5599 | 59.18 | 2 | 132.2 | 6.9 | 40.5 | 14.9 |
| 0 3 −7 | 1.5592 | 59.21 | 2 | 132.2 | 6.9 | 40.4 | 14.8 |
| 3 2 −4 | 1.5520 | 59.52 | 2 | 118.2 | 5.5 | 43.0 | 16.6 |
| −3 2 4 | 1.5519 | 59.52 | 2 | 118.4 | 5.5 | 43.1 | 16.7 |
| 1 0 −10 | 1.5495 | 59.62 | 2 | 36.0 | 0.5 | 37.7 | 12.7 |
| 4 0 0 | 1.4959 | 61.99 | 2 | 145.0 | 7.5 | 54.1 | 24.8 |
| 2 2 8 | 1.4864 | 62.43 | 2 | 107.3 | 4.1 | 28.7 | 6.9 |
| 2 −2 8 | 1.4857 | 62.46 | 2 | 106.5 | 4.0 | 28.2 | 6.7 |
| 4 0 2 | 1.4743 | 63.00 | 2 | 69.3 | 1.7 | 43.6 | 15.7 |
| 3 3 1 | 1.4489 | 64.23 | 2 | 87.3 | 2.5 | 29.8 | 7.1 |
| 3 −3 1 | 1.4484 | 64.26 | 2 | 87.5 | 2.5 | 29.7 | 7.1 |
| 3 3 −1 | 1.4462 | 64.37 | 2 | 120.4 | 4.8 | 32.2 | 8.3 |
| −3 3 1 | 1.4459 | 64.38 | 2 | 119.5 | 4.7 | 32.1 | 8.2 |
| 3 −2 6 | 1.4372 | 64.82 | 2 | 100.8 | 3.3 | 28.1 | 6.3 |
| 0 2 10 | 1.4370 | 64.83 | 2 | 169.0 | 9.3 | 55.4 | 24.4 |
| 0 2 −10 | 1.4364 | 64.86 | 2 | 167.9 | 9.1 | 54.9 | 23.9 |
| 2 0 10 | 1.4259 | 65.40 | 2 | 178.1 | 10.1 | 60.9 | 29.1 |
| 4 1 3 | 1.4102 | 66.22 | 2 | 102.9 | 3.3 | 28.5 | 6.3 |
| 4 −1 3 | 1.4100 | 66.23 | 2 | 102.8 | 3.3 | 28.5 | 6.3 |
| 2 0 −10 | 1.4099 | 66.24 | 2 | 131.1 | 5.3 | 39.5 | 12.0 |
| 2 4 0 | 1.4051 | 66.49 | 2 | 116.8 | 4.2 | 35.2 | 9.5 |
| 2 −4 0 | 1.4048 | 66.51 | 2 | 117.0 | 4.2 | 35.4 | 9.6 |
| 4 1 −3 | 1.4008 | 66.72 | 2 | 124.3 | 4.7 | 37.8 | 10.9 |
| −4 1 3 | 1.4007 | 66.72 | 2 | 124.3 | 4.7 | 37.8 | 10.9 |
| 1 1 11 | 1.3919 | 67.20 | 2 | 94.8 | 2.7 | 32.3 | 7.9 |
| 1 −1 11 | 1.3916 | 67.22 | 2 | 94.5 | 2.7 | 32.1 | 7.8 |
| 2 3 7 | 1.3885 | 67.39 | 2 | 105.4 | 3.3 | 29.0 | 6.3 |
| 2 −3 7 | 1.3878 | 67.43 | 2 | 106.0 | 3.4 | 29.4 | 6.5 |
| −1 1 11 | 1.3836 | 67.66 | 2 | 99.2 | 2.9 | 31.9 | 7.6 |
| 1 1 −11 | 1.3834 | 67.67 | 2 | 99.1 | 2.9 | 31.8 | 7.6 |
| 2 4 −2 | 1.3826 | 67.72 | 2 | 108.7 | 3.5 | 33.7 | 8.5 |
| −2 4 2 | 1.3825 | 67.72 | 2 | 110.0 | 3.6 | 35.0 | 9.2 |
| −2 3 7 | 1.3779 | 67.98 | 2 | 91.7 | 2.5 | 28.9 | 6.2 |
| 2 3 −7 | 1.3776 | 67.99 | 2 | 92.6 | 2.5 | 29.5 | 6.5 |
| 0 4 6 | 1.3690 | 68.48 | 2 | 163.9 | 7.8 | 47.8 | 16.8 |
| 0 4 −6 | 1.3684 | 68.51 | 2 | 164.7 | 7.8 | 48.4 | 17.2 |

### Limits

As a test, six supercells were drawn from the harmonic phonons' own distribution of displacements, with zero-point motion. This is the rms force that the harmonic constants miss in them, as a share of the whole, at the first of 100, 300 and 600 K where it passes 40%. A large share need not shift an element's mean frequency much.

| T (K) | All atoms of S4 | O | Na | Sb |
| --- | --- | --- | --- | --- |
| 600 | 45% | 49% | 44% | 42% |

Texture, absorption, anomalous scattering and diffuse scattering are left out. In S4 45% of the rms force at 600 K isn't harmonic, so its values at that temperature and above are rough. No separate long-range electric term is added to the phonons, so the splitting of longitudinal from transverse optical modes is missing at Γ and rough near it.

## Local structure and the atoms' vibrations of polymorph S4

The phonons here are calculated in the learned interatomic potential that was used for the structure search.

Total scattering and X-ray absorption fine structure see distances between atoms, blurred by vibration. Neighbours tend to move together, so the blur is less than their separate motions would give. For two atoms joined by the unit vector d, the mean square relative displacement is σ² = d·U₁·d + d·U₂·d − 2⟨(d·u₁)(d·u₂)⟩, where U is an atom's own mean square displacement and the last term is summed over all the phonons with their phases.

### Polymorph S4

The phonons are the learned potential's, from a supercell of 252 atoms and a mesh of 12×12×4 wave vectors. Distances are those of its static structure, with no thermal expansion.

#### Near contacts

Each row is a set of contacts that symmetry makes equal, in the first shell of its two elements. Two elements are listed if their shortest distance is within 1.25 times the larger of their nearest-neighbour distances. A shell ends at the widest gap in their distances that begins within 1.35 times the shortest. σ² is in Å². The last column is the share of the two atoms' separate motion at 300 K that their moving together removes.

| Pair | Length (Å) | In the primitive cell | σ² at 20 K | σ² at 100 K | σ² at 200 K | σ² at 300 K | σ² at 450 K | σ² at 600 K | Correlation |
| --- | --- | --- | --- | --- | --- | --- | --- | --- | --- |
| Na–O | 2.282 | 2 | 0.0059 | 0.0064 | 0.0082 | 0.0107 | 0.0150 | 0.0195 | 60% |
| Na–O | 2.283 | 2 | 0.0059 | 0.0064 | 0.0082 | 0.0108 | 0.0150 | 0.0195 | 59% |
| Na–O | 2.294 | 2 | 0.0061 | 0.0065 | 0.0084 | 0.0111 | 0.0155 | 0.0201 | 58% |
| Na–O | 2.298 | 2 | 0.0061 | 0.0066 | 0.0086 | 0.0113 | 0.0159 | 0.0206 | 57% |
| Na–O | 2.298 | 2 | 0.0060 | 0.0065 | 0.0084 | 0.0110 | 0.0154 | 0.0199 | 59% |
| Na–O | 2.301 | 2 | 0.0061 | 0.0066 | 0.0085 | 0.0112 | 0.0156 | 0.0203 | 58% |
| Na–O | 2.314 | 2 | 0.0063 | 0.0068 | 0.0089 | 0.0118 | 0.0166 | 0.0216 | 58% |
| Na–O | 2.322 | 2 | 0.0064 | 0.0070 | 0.0092 | 0.0122 | 0.0172 | 0.0224 | 56% |
| Na–O | 2.349 | 2 | 0.0068 | 0.0077 | 0.0105 | 0.0142 | 0.0202 | 0.0263 | 50% |
| Na–O | 2.358 | 2 | 0.0070 | 0.0079 | 0.0110 | 0.0148 | 0.0211 | 0.0276 | 49% |
| Na–O | 2.374 | 2 | 0.0073 | 0.0084 | 0.0118 | 0.0161 | 0.0229 | 0.0300 | 47% |
| Na–O | 2.378 | 2 | 0.0074 | 0.0086 | 0.0122 | 0.0167 | 0.0239 | 0.0313 | 46% |
| Na–O | 2.395 | 1 | 0.0080 | 0.0094 | 0.0137 | 0.0189 | 0.0271 | 0.0356 | 45% |
| Na–O | 2.400 | 1 | 0.0080 | 0.0095 | 0.0139 | 0.0192 | 0.0277 | 0.0364 | 43% |
| Na–O | 2.453 | 1 | 0.0090 | 0.0112 | 0.0171 | 0.0240 | 0.0349 | 0.0459 | 29% |
| Na–O | 2.454 | 1 | 0.0089 | 0.0110 | 0.0168 | 0.0235 | 0.0341 | 0.0449 | 29% |
| Na–Na | 2.724 | 1 | 0.0067 | 0.0075 | 0.0107 | 0.0146 | 0.0210 | 0.0275 | 62% |
| Na–Na | 2.833 | 1 | 0.0070 | 0.0080 | 0.0117 | 0.0162 | 0.0233 | 0.0306 | 54% |
| Na–Na | 2.852 | 1 | 0.0071 | 0.0082 | 0.0121 | 0.0167 | 0.0241 | 0.0317 | 54% |
| Na–Na | 2.854 | 2 | 0.0075 | 0.0089 | 0.0133 | 0.0186 | 0.0270 | 0.0355 | 61% |
| Na–Na | 2.866 | 2 | 0.0075 | 0.0090 | 0.0135 | 0.0188 | 0.0273 | 0.0360 | 60% |
| Na–Na | 2.893 | 2 | 0.0079 | 0.0102 | 0.0159 | 0.0225 | 0.0328 | 0.0433 | 51% |
| Na–Na | 2.916 | 2 | 0.0071 | 0.0084 | 0.0124 | 0.0172 | 0.0249 | 0.0327 | 54% |
| Na–Na | 2.923 | 2 | 0.0070 | 0.0082 | 0.0120 | 0.0166 | 0.0240 | 0.0316 | 50% |
| Na–Na | 2.926 | 2 | 0.0070 | 0.0082 | 0.0120 | 0.0166 | 0.0239 | 0.0315 | 50% |
| Na–Na | 2.932 | 2 | 0.0081 | 0.0103 | 0.0161 | 0.0227 | 0.0331 | 0.0437 | 52% |
| Na–Na | 2.937 | 2 | 0.0080 | 0.0101 | 0.0158 | 0.0223 | 0.0324 | 0.0428 | 60% |
| Na–Na | 2.948 | 2 | 0.0081 | 0.0103 | 0.0161 | 0.0227 | 0.0331 | 0.0437 | 59% |
| Na–Na | 2.965 | 2 | 0.0073 | 0.0086 | 0.0128 | 0.0178 | 0.0257 | 0.0338 | 52% |
| Na–Na | 2.975 | 2 | 0.0071 | 0.0085 | 0.0127 | 0.0177 | 0.0255 | 0.0336 | 47% |
| Na–Na | 2.975 | 1 | 0.0072 | 0.0088 | 0.0132 | 0.0184 | 0.0267 | 0.0352 | 40% |
| Na–Na | 2.976 | 2 | 0.0074 | 0.0087 | 0.0130 | 0.0181 | 0.0261 | 0.0344 | 55% |
| Na–Na | 2.978 | 2 | 0.0071 | 0.0085 | 0.0127 | 0.0177 | 0.0255 | 0.0336 | 47% |
| Na–Na | 2.998 | 2 | 0.0083 | 0.0107 | 0.0168 | 0.0238 | 0.0347 | 0.0458 | 48% |
| Na–Na | 3.005 | 2 | 0.0074 | 0.0088 | 0.0132 | 0.0184 | 0.0267 | 0.0351 | 53% |
| Na–Na | 3.018 | 1 | 0.0079 | 0.0098 | 0.0151 | 0.0213 | 0.0310 | 0.0409 | 59% |
| Na–Na | 3.027 | 1 | 0.0079 | 0.0098 | 0.0152 | 0.0214 | 0.0311 | 0.0411 | 58% |
| Na–Na | 3.049 | 2 | 0.0085 | 0.0110 | 0.0175 | 0.0249 | 0.0364 | 0.0480 | 46% |
| Na–Na | 3.060 | 1 | 0.0080 | 0.0100 | 0.0155 | 0.0218 | 0.0317 | 0.0418 | 57% |
| Na–Na | 3.068 | 1 | 0.0080 | 0.0099 | 0.0154 | 0.0217 | 0.0315 | 0.0416 | 55% |
| Na–Sb | 3.189 | 2 | 0.0059 | 0.0085 | 0.0143 | 0.0206 | 0.0304 | 0.0402 | 42% |
| Na–Sb | 3.196 | 2 | 0.0061 | 0.0090 | 0.0152 | 0.0219 | 0.0323 | 0.0428 | 42% |
| Na–Sb | 3.229 | 2 | 0.0056 | 0.0079 | 0.0130 | 0.0187 | 0.0274 | 0.0363 | 35% |
| Na–Sb | 3.233 | 2 | 0.0063 | 0.0097 | 0.0165 | 0.0239 | 0.0353 | 0.0469 | 38% |
| Na–Sb | 3.236 | 2 | 0.0062 | 0.0094 | 0.0160 | 0.0231 | 0.0342 | 0.0453 | 36% |
| Na–Sb | 3.239 | 2 | 0.0062 | 0.0089 | 0.0151 | 0.0217 | 0.0320 | 0.0424 | 35% |
| Na–Sb | 3.245 | 2 | 0.0062 | 0.0089 | 0.0150 | 0.0217 | 0.0320 | 0.0423 | 34% |
| Na–Sb | 3.247 | 2 | 0.0065 | 0.0097 | 0.0166 | 0.0241 | 0.0356 | 0.0472 | 34% |
| Na–Sb | 3.250 | 2 | 0.0065 | 0.0097 | 0.0166 | 0.0241 | 0.0356 | 0.0472 | 34% |
| Na–Sb | 3.250 | 2 | 0.0063 | 0.0092 | 0.0155 | 0.0224 | 0.0330 | 0.0438 | 34% |
| Na–Sb | 3.258 | 2 | 0.0064 | 0.0094 | 0.0160 | 0.0232 | 0.0343 | 0.0454 | 33% |
| Na–Sb | 3.260 | 2 | 0.0064 | 0.0093 | 0.0158 | 0.0229 | 0.0338 | 0.0448 | 33% |
| Na–Sb | 3.262 | 2 | 0.0059 | 0.0085 | 0.0143 | 0.0206 | 0.0303 | 0.0401 | 34% |
| Na–Sb | 3.281 | 2 | 0.0065 | 0.0098 | 0.0169 | 0.0244 | 0.0361 | 0.0479 | 31% |
| Na–Sb | 3.301 | 2 | 0.0062 | 0.0092 | 0.0156 | 0.0226 | 0.0333 | 0.0442 | 27% |
| Na–Sb | 3.316 | 2 | 0.0062 | 0.0094 | 0.0160 | 0.0231 | 0.0341 | 0.0452 | 26% |
| Na–Sb | 3.350 | 2 | 0.0071 | 0.0111 | 0.0192 | 0.0280 | 0.0415 | 0.0550 | 25% |
| Na–Sb | 3.359 | 2 | 0.0068 | 0.0104 | 0.0180 | 0.0262 | 0.0387 | 0.0514 | 24% |
| Na–Sb | 3.378 | 2 | 0.0073 | 0.0118 | 0.0207 | 0.0303 | 0.0448 | 0.0595 | 19% |
| Na–Sb | 3.448 | 2 | 0.0076 | 0.0128 | 0.0227 | 0.0332 | 0.0493 | 0.0654 | 12% |
| Na–Sb | 3.519 | 1 | 0.0094 | 0.0178 | 0.0326 | 0.0480 | 0.0714 | 0.0950 | 10% |
| Na–Sb | 3.532 | 2 | 0.0095 | 0.0186 | 0.0343 | 0.0505 | 0.0752 | 0.1000 | 7% |
| Na–Sb | 3.557 | 1 | 0.0096 | 0.0183 | 0.0336 | 0.0496 | 0.0738 | 0.0982 | 9% |
| Na–Sb | 3.578 | 2 | 0.0102 | 0.0209 | 0.0389 | 0.0575 | 0.0856 | 0.1139 | 5% |
| Na–Sb | 3.582 | 2 | 0.0098 | 0.0196 | 0.0363 | 0.0536 | 0.0799 | 0.1062 | 5% |
| Na–Sb | 3.619 | 2 | 0.0103 | 0.0214 | 0.0397 | 0.0587 | 0.0875 | 0.1165 | 3% |
| Na–Sb | 4.007 | 1 | 0.0113 | 0.0250 | 0.0470 | 0.0696 | 0.1038 | 0.1381 | −10% |
| Na–Sb | 4.017 | 1 | 0.0117 | 0.0264 | 0.0498 | 0.0738 | 0.1102 | 0.1466 | −11% |

Where a shell is narrow, a measurement sees its thermal σ² and the static variance of its lengths added together. By kind, and split at any gap of over 0.2 Å, these are:

| Pair | Contacts in the primitive cell | Mean length (Å) | Static variance (Å²) | Thermal σ² at 20 K (Å²) | At 300 K | Range of lengths (Å) | Range of σ² at 300 K |
| --- | --- | --- | --- | --- | --- | --- | --- |
| Na–O | 28 | 2.336 | 0.0024 | 0.0067 | 0.0139 | 2.282 to 2.454 | 0.0107 to 0.0240 |
| Na–Na | 40 | 2.946 | 0.0048 | 0.0076 | 0.0196 | 2.724 to 3.068 | 0.0146 to 0.0249 |
| Na–Sb from 3.19 Å | 50 | 3.335 | 0.0172 | 0.0071 | 0.0298 | 3.189 to 3.619 | 0.0187 to 0.0587 |
| Na–Sb from 4.01 Å | 2 | 4.012 | 0.0000 | 0.0115 | 0.0717 | 4.007 to 4.017 | 0.0696 to 0.0738 |

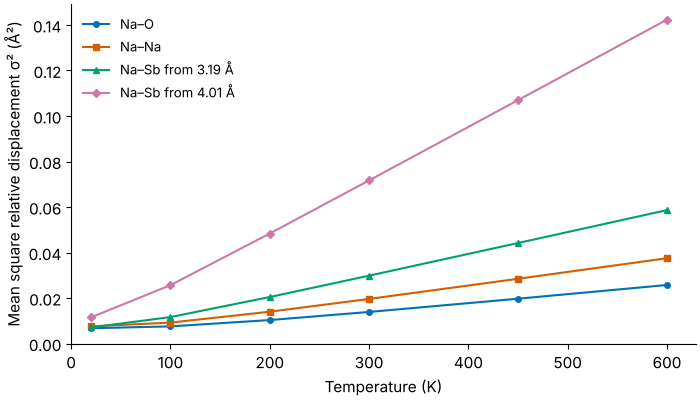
The mean σ² of each kind of near contact in S4. A stiff bond has a small value that rises slowly.

#### Pair distribution

Every pair within 13.5 Å adds a Gaussian of variance σ² at its distance. With ρᵢⱼ(r) the pairs of two elements per Å and per atom, each counted from both of its atoms, ρ the atoms per Å³ and w an element's weight, G(r) = Σ wᵢ·wⱼ·ρᵢⱼ(r)/(⟨w⟩²·r) − 4πr·ρ. Here ρ = 1/21.451. For X-rays w is taken as the atomic number, and for neutrons it is the natural element's scattering length in pymatgen's table. At 300 K, in 1/Å²:

| r (Å) | X-rays | neutrons |
| --- | --- | --- |
| 1.20 | −0.70 | −0.70 |
| 1.30 | −0.76 | −0.76 |
| 1.40 | −0.82 | −0.82 |
| 1.50 | −0.88 | −0.88 |
| 1.60 | −0.94 | −0.94 |
| 1.70 | −1.00 | −1.00 |
| 1.80 | −1.05 | −1.05 |
| 1.90 | −1.11 | −1.11 |
| 2.00 | −1.15 | −1.10 |
| 2.10 | −1.07 | −0.66 |
| 2.20 | −0.72 | 0.76 |
| 2.30 | −0.42 | 1.96 |
| 2.40 | −0.68 | 1.18 |
| 2.50 | −1.12 | −0.29 |
| 2.60 | −1.31 | −0.99 |
| 2.70 | −1.19 | −0.91 |
| 2.80 | −0.80 | −0.34 |
| 2.90 | −0.22 | 0.33 |
| 3.00 | 0.61 | 0.75 |
| 3.10 | 1.94 | 1.16 |
| 3.20 | 3.31 | 1.68 |
| 3.30 | 3.53 | 1.80 |
| 3.40 | 2.39 | 1.24 |
| 3.50 | 0.90 | 0.46 |
| 3.60 | −0.19 | −0.13 |
| 3.70 | −0.83 | −0.53 |
| 3.80 | −1.23 | −0.87 |
| 3.90 | −1.49 | −1.15 |
| 4.00 | −1.64 | −1.31 |
| 4.10 | −1.71 | −1.37 |
| 4.20 | −1.62 | −1.24 |
| 4.30 | −1.30 | −0.82 |
| 4.40 | −0.93 | −0.27 |
| 4.50 | −0.72 | 0.13 |
| 4.60 | −0.63 | 0.35 |
| 4.70 | −0.70 | 0.32 |
| 4.80 | −1.02 | −0.05 |
| 4.90 | −1.26 | −0.44 |
| 5.00 | −1.00 | −0.47 |
| 5.10 | −0.19 | −0.09 |
| 5.20 | 0.95 | 0.54 |
| 5.30 | 2.30 | 1.12 |
| 5.40 | 3.48 | 1.42 |
| 5.50 | 3.85 | 1.30 |
| 5.60 | 3.19 | 0.83 |
| 5.70 | 2.14 | 0.34 |
| 5.80 | 1.40 | 0.07 |
| 5.90 | 0.98 | −0.05 |
| 6.00 | 0.52 | −0.24 |
| 6.10 | 0.06 | −0.46 |
| 6.20 | −0.10 | −0.57 |
| 6.30 | −0.13 | −0.59 |
| 6.40 | −0.58 | −0.67 |
| 6.50 | −1.24 | −0.68 |
| 6.60 | −1.53 | −0.49 |
| 6.70 | −1.43 | −0.29 |
| 6.80 | −1.18 | −0.26 |
| 6.90 | −0.95 | −0.28 |
| 7.00 | −0.81 | −0.17 |
| 7.10 | −0.74 | 0.18 |
| 7.20 | −0.63 | 0.69 |
| 7.30 | −0.48 | 1.03 |
| 7.40 | −0.44 | 0.93 |
| 7.50 | −0.56 | 0.49 |
| 7.60 | −0.74 | −0.02 |
| 7.70 | −0.92 | −0.38 |
| 7.80 | −1.08 | −0.59 |
| 7.90 | −1.20 | −0.67 |
| 8.00 | −1.26 | −0.71 |

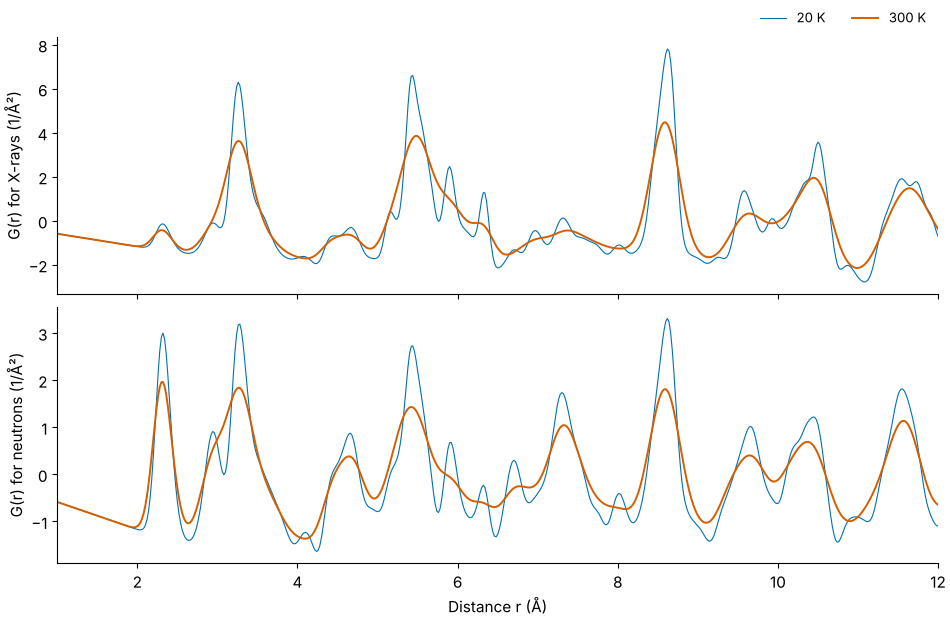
The reduced pair distribution function of S4 at 20 and 300 K, weighted for X-rays and for neutrons. The peaks' widths come from harmonic vibration alone, with no instrument's blur.

#### Kinetic energies and isotopes

An atom's kinetic energy K is half of its share of every mode's energy, and its mean force constant is its mass times its mean square angular frequency. K exceeds the classical 3kT/2 by an amount that, when hot, goes as the force constant over the mass, so among one element's sites the stiffest draws the heavy isotopes most. Modes too soft to count elsewhere are given their classical energy here. For a nominal isotope one unit heavier than the element's mean mass m, whether or not it has one, ln β = (K/kT − 3/2)/(m + 1), to first order in the mass. For the first site below at 300 K that is (45.771/25.852 − 1.5)/(16.00 + 1) = 15.91×10⁻³. Between two phases at equilibrium the difference of their 1000 ln β is the vibrational part of the fractionation, per thousand. In the heaviest elements the nucleus's size matters more.

| Element | Atoms | Nearest neighbour (Å) | K at 20 K (meV) | K at 300 K | K at 600 K | Force constant (N/m) | 1000 ln β at 300 K | At 600 K |
| --- | --- | --- | --- | --- | --- | --- | --- | --- |
| O | 1 | 2.282 | 28.171 | 45.771 | 81.162 | 92 | 15.91 | 4.10 |
| O | 1 | 2.298 | 28.231 | 45.778 | 81.165 | 93 | 15.93 | 4.11 |
| O | 1 | 2.283 | 28.088 | 45.747 | 81.150 | 92 | 15.86 | 4.09 |
| O | 1 | 2.294 | 28.325 | 45.813 | 81.183 | 93 | 16.01 | 4.13 |
| Na | 2 | 2.349 | 16.207 | 41.317 | 78.844 | 47 | 4.09 | 1.04 |
| Na | 2 | 2.314 | 17.897 | 41.768 | 79.075 | 56 | 4.82 | 1.22 |
| Na | 2 | 2.301 | 16.890 | 41.511 | 78.944 | 51 | 4.41 | 1.12 |
| Na | 2 | 2.298 | 17.010 | 41.532 | 78.954 | 51 | 4.44 | 1.13 |
| Na | 2 | 2.298 | 14.883 | 40.974 | 78.669 | 41 | 3.54 | 0.90 |
| Na | 2 | 2.283 | 15.239 | 41.080 | 78.724 | 43 | 3.71 | 0.94 |
| Na | 2 | 2.294 | 15.007 | 41.012 | 78.689 | 41 | 3.60 | 0.91 |
| Na | 1 | 2.454 | 13.422 | 40.534 | 78.444 | 32 | 2.83 | 0.72 |
| Na | 1 | 2.453 | 13.421 | 40.533 | 78.443 | 32 | 2.83 | 0.71 |
| Na | 1 | 2.400 | 13.468 | 40.583 | 78.469 | 33 | 2.91 | 0.74 |
| Na | 2 | 2.282 | 15.260 | 41.091 | 78.729 | 43 | 3.73 | 0.95 |
| Na | 1 | 2.395 | 13.553 | 40.600 | 78.477 | 34 | 2.94 | 0.74 |
| Sb | 1 | 3.236 | 7.758 | 39.337 | 77.836 | 54 | 0.18 | 0.04 |
| Sb | 1 | 3.233 | 7.636 | 39.327 | 77.832 | 53 | 0.17 | 0.04 |
| Sb | 1 | 3.189 | 7.809 | 39.352 | 77.844 | 56 | 0.18 | 0.05 |
| Sb | 1 | 3.196 | 7.681 | 39.337 | 77.837 | 54 | 0.18 | 0.04 |

### Limits

As a test, six supercells were drawn from the harmonic phonons' own distribution of displacements, with zero-point motion. This is the rms force that the harmonic constants miss in them, as a share of the whole, at the first of 100, 300 and 600 K where it passes 40%. A large share need not shift an element's mean frequency much.

| T (K) | All atoms of S4 | O | Na | Sb |
| --- | --- | --- | --- | --- |
| 600 | 45% | 49% | 44% | 42% |

The motion is harmonic, so the peaks are symmetric. These values have no error bar of their own. In S4 45% of the rms force at 600 K isn't harmonic, so its values at that temperature and above are rough. No separate long-range electric term is added to the phonons, so the splitting of longitudinal from transverse optical modes is missing at Γ and rough near it. The list of Na–Na contacts stops at a gap after 3.068 Å. The next, at 3.269 Å, is still a close one, so the count doesn't give the coordination number.

## Optical properties of Na5SbO in polymorph S4

It is one ordered structure, in space group P1.

#### Set-up

The cell has 28 atoms, and these vectors in Å, which fix the axes x, y and z and all fractional coordinates: a₁ = (5.9022, -0.0016, 0.0097); a₂ = (0.0000, 6.3199, -0.0020); a₃ = (0.1258, -0.0025, 15.9659). The ground state is that of r²SCAN+rVV10 in VASP, at 600 eV on a 4×4×2 mesh, with 224 valence electrons.

```
       N       E                     dE             d eps       ncg     rms          rms(c)
DAV:   1    -0.215775427939E+03   -0.21578E+03   -0.49886E+00  8565   0.128E+01    0.166E+00
DAV:   2    -0.215704720406E+03    0.70708E-01   -0.50640E-01 11100   0.618E+00    0.749E-01
DAV:   3    -0.215693107273E+03    0.11613E-01   -0.90360E-02  9090   0.142E+00    0.513E-01
DAV:   4    -0.215691319305E+03    0.17880E-02   -0.18659E-02 10500   0.129E+00    0.199E-01
DAV:   5    -0.215688644224E+03    0.26751E-02   -0.55286E-03  9540   0.515E-01    0.129E-01
DAV:   6    -0.215687570169E+03    0.10741E-02   -0.23243E-03 10740   0.258E-01    0.589E-02
DAV:   7    -0.215687297752E+03    0.27242E-03   -0.41902E-04  8295   0.967E-02    0.364E-02
DAV:   8    -0.215687119773E+03    0.17798E-03   -0.15720E-04  7170   0.765E-02    0.684E-03
DAV:   9    -0.215687089900E+03    0.29872E-04   -0.21014E-05  5505   0.303E-02    0.703E-03
DAV:  10    -0.215687070280E+03    0.19621E-04   -0.28215E-06  3900   0.365E-02    0.560E-03
DAV:  11    -0.215687080534E+03   -0.10254E-04   -0.11685E-06  3900   0.251E-02    0.319E-03
DAV:  12    -0.215687079177E+03    0.13570E-05   -0.11452E-06  3900   0.196E-02
   1 F= -.21568708E+03 E0= -.21568708E+03  d E =-.577354E-23
```

Its density was then held while many empty bands were found on other meshes. ε₂ is the sum of the squared dipoles of all the vertical transitions at each energy, broadened by Gaussians of 0.1 eV, since tetrahedra need too much memory in so large a cell. This treats electrons and holes as independent, so it has no excitons, no local fields and no transitions that need a phonon. These are the optical run's main settings.

```
ENCUT = 600
NBANDS = 287
ISMEAR = 0
SIGMA = 0.1
METAGGA = R2SCAN
LUSE_VDW = True
BPARAM = 11.95
CPARAM = 0.0093
ICHARG = 11
LOPTICS = True
OMEGAMAX = 120
NEDOS = 12001
CSHIFT = 1e-06
```

#### Convergence

Both meshes are moved off Γ by half a step, along each axis that has more than one point. A point that lies right on a light band's edge gives that edge too much weight, and here the edge is at Γ.

On the 4×4×1 mesh VASP's real part begins with the static tensor:

```
  frequency dependent      REAL DIELECTRIC FUNCTION (independent particle, no local field effects) density-density
     E(ev)        X           Y           Z
    0.000000    6.177583    5.807271    6.274787
```

On the 6×6×2 mesh VASP's real part begins with the static tensor:

```
  frequency dependent      REAL DIELECTRIC FUNCTION (independent particle, no local field effects) density-density
     E(ev)        X           Y           Z
    0.000000    6.466200    5.847578    6.069667
```

| Mesh | Distinct points | Bands | Complete to (eV) | Least direct gap (eV) | ε₁(0) along x | Along y | Along z | Mean |
| --- | --- | --- | --- | --- | --- | --- | --- | --- |
| 4×4×1 | 8 | 300 | 25.13 | 1.987 | 6.173 | 5.805 | 6.274 | 6.084 |
| 6×6×2 | 36 | 300 | 24.58 | 1.797 | 6.463 | 5.845 | 6.067 | 6.125 |

A run is complete up to its top band's lowest level, measured from the valence top. VASP rounds the number of bands up to suit its processors, so two meshes can have unlike numbers. The finer mesh is the one used from here on. As a check, the static limit was also summed directly from the dipoles at the mesh's points, as ε = 1 + (8π e²/V) Σ w r²/ΔE, where r² is the squared dipole as a mean over x, y and z, with e² = 14.400 eV Å, V = 595.54 Å³ and w each point's weight with its spins. That gives 6.125, against 6.128 from VASP. Up to 22 eV, where both runs are complete, this sum is 6.032 on the coarser mesh and 6.074 on the finer. The table shows how this sum and the oscillator strengths build up with the transitions' energy.

| Up to (eV) | ε₁(0) so far | Electrons' worth of strength |
| --- | --- | --- |
| 2 | 1.301 | 0.46 |
| 3 | 2.310 | 3.58 |
| 4 | 4.040 | 12.39 |
| 5 | 4.962 | 20.27 |
| 6 | 5.471 | 26.74 |
| 7 | 5.662 | 30.22 |
| 8 | 5.803 | 33.60 |
| 9 | 5.875 | 35.83 |
| 10 | 5.923 | 37.69 |
| 12 | 5.984 | 40.82 |
| 14 | 6.017 | 43.25 |
| 16 | 6.037 | 45.18 |
| 18 | 6.052 | 47.06 |
| 20 | 6.064 | 48.92 |
| 22 | 6.074 | 50.65 |
| 24 | 6.080 | 52.03 |
| 26 | 6.085 | 53.37 |
| 28 | 6.087 | 54.25 |
| 30 | 6.090 | 55.21 |
| all | 6.125 | 80.70 |

A complete set of bands would give about the cell's 224 electrons, so 143 are missing, all in transitions above 24.58 eV. One electron's strength at the energy ΔE adds (4π e² ħ²/mV)/ΔE² = 2.32 eV²/ΔE² to the static permittivity. So the permittivity here is too low, by at most 143 × 2.32/24.58² = 0.55, and by less as far as those transitions lie higher.

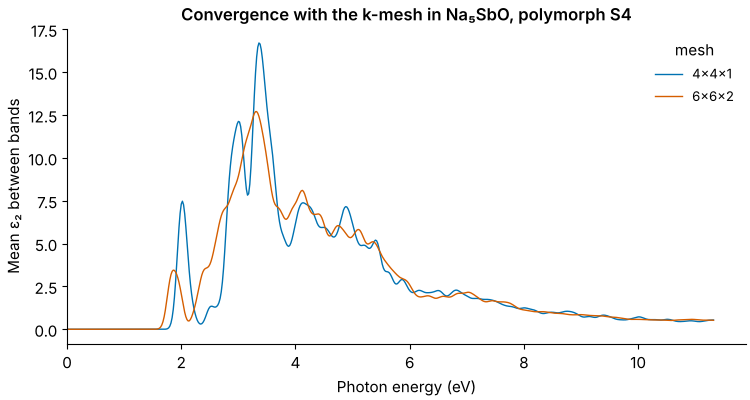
The mean ε₂ of transitions between bands on each k-mesh, as calculated, with no shift and no further smoothing.

#### The gap

The band edges were sought on the finer mesh and in a further run at the held density, at Γ and at the band edges' own points. These are VASP's levels in eV round the gap, where the edges and the least direct gap lie.

```
 k-point     2 :       0.0000    0.0000    0.0000
  band No.  band energies     occupation
    111       1.2574      2.00000
    112       1.3141      2.00000
    113       2.6447      0.00000
    114       3.2297      0.00000
```

So r²SCAN+rVV10 has the valence top at Γ and the conduction bottom at Γ, and its gap is 2.6447 − 1.3141 = 1.331 eV. The least direct gap is 1.331 eV, at Γ.

A semilocal functional tends to make gaps too narrow, so the levels were calculated again in the hybrid HSE06. A gap needs fewer k-points than a spectrum does. It was run at 500 eV on a 3×3×1 mesh, with the band edges' own points added at no weight where the mesh lacks them. r²SCAN was run first with the same settings and no rVV10, to give the starting orbitals and a gap to compare with.

```
 k-point     1 :       0.0000    0.0000    0.0000
  band No.  band energies     occupation
    111       1.2861      2.00000
    112       1.3435      2.00000
    113       2.7026      0.00000
    114       3.2877      0.00000
```

Its gap is 2.7026 − 1.3435 = 1.359 eV, and its least direct gap among these few points 1.359 eV. The hybrid then took these settings and cycles.

```
ENCUT = 500
NBANDS = 132
GGA = PE
LHFCALC = True
HFSCREEN = 0.20787
PRECFOCK = Fast
```

```
       N       E                     dE             d eps       ncg     rms          rms(c)
DAV:   1    -0.981601822989E+02   -0.98160E+02   -0.23267E+00  1788   0.838E+00    0.602E-01
DAV:   2    -0.981985388982E+02   -0.38357E-01   -0.32957E-01  2340   0.374E+00    0.495E-01
DAV:   3    -0.981967781723E+02    0.17607E-02   -0.66699E-03  1464   0.720E-01    0.364E-01
DAV:   4    -0.981946514788E+02    0.21267E-02   -0.17289E-03  1272   0.447E-01    0.264E-01
DAV:   5    -0.981938208703E+02    0.83061E-03   -0.16941E-03  1104   0.531E-01    0.193E-01
DAV:   6    -0.981935338267E+02    0.28704E-03   -0.75290E-04   864   0.504E-01    0.142E-01
DAV:   7    -0.981934103301E+02    0.12350E-03   -0.57217E-04   804   0.548E-01
   1 F= -.98193410E+02 E0= -.98193410E+02  d E =-.194681E-13
```

These are its levels at every point that was run.

```
 k-point     1 :       0.0000    0.0000    0.0000
  band No.  band energies     occupation
    111       1.0382      2.00000
    112       1.1287      2.00000
    113       2.5468      0.00000
    114       3.2372      0.00000
 k-point     2 :       0.3333    0.0000    0.0000
  band No.  band energies     occupation
    111       0.8060      2.00000
    112       0.8579      2.00000
    113       3.7290      0.00000
    114       3.7769      0.00000
 k-point     3 :       0.0000    0.3333    0.0000
  band No.  band energies     occupation
    111       0.9302      2.00000
    112       1.0130      2.00000
    113       3.6044      0.00000
    114       3.6847      0.00000
 k-point     4 :       0.3333    0.3333    0.0000
  band No.  band energies     occupation
    111       0.7611      2.00000
    112       0.8012      2.00000
    113       4.1521      0.00000
    114       4.4070      0.00000
 k-point     5 :      -0.3333    0.3333    0.0000
  band No.  band energies     occupation
    111       0.7616      2.00000
    112       0.8002      2.00000
    113       4.1517      0.00000
    114       4.4069      0.00000
```

The valence top lies at Γ and the conduction bottom at Γ, so the gap is 2.5468 − 1.1287 = 1.418 eV. Among these points the least direct gap is 1.418 eV, at Γ. At the same settings the hybrid thus changes the gap by +0.059 eV. Those settings, with no rVV10, a lower cutoff and fewer points, take the gap from r²SCAN+rVV10's 1.331 to 1.359 eV, which no error bar here covers. Against the gap of the spectrum's own bands, HSE06's lies 1.4181 − 1.3306 = 0.0875 eV higher. Moving all their empty levels up by that puts their least direct gap at 1.331 + 0.088 = 1.42 eV.

For an error bar both were run again on a 2×2×1 mesh. First r²SCAN, then HSE06:

```
 k-point     1 :       0.0000    0.0000    0.0000
  band No.  band energies     occupation
    111       1.3086      2.00000
    112       1.3718      2.00000
    113       2.7121      0.00000
    114       3.2985      0.00000
```

```
 k-point     1 :       0.0000    0.0000    0.0000
  band No.  band energies     occupation
    111       1.0651      2.00000
    112       1.1379      2.00000
    113       2.5750      0.00000
    114       3.2632      0.00000
```

Here the gaps are 2.7121 − 1.3718 = 1.340 eV and 2.5750 − 1.1379 = 1.437 eV, so the hybrid's change is +0.097 eV. HSE06's gaps on the two meshes differ by |1.4181 − 1.4371| = 0.0190 eV.

Heavy atoms' orbitals make up part of the band edges, so r²SCAN was also run with spinors and spin–orbit coupling, self-consistently on a 2×2×1 mesh with the band edges' own points added. Without the coupling it gave edges that are already printed above. These are the edges with it, where each level holds one electron.

```
 k-point     1 :       0.0000    0.0000    0.0000
  band No.  band energies     occupation
    221       1.3646      1.00000
    222       1.3646      1.00000
    223       1.4854      1.00000
    224       1.4854      1.00000
    225       2.7143      0.00000
    226       2.7143      0.00000
    227       3.2995      0.00000
    228       3.2995      0.00000
```

The gap goes from 2.7121 − 1.3718 = 1.340 eV to 2.7143 − 1.4854 = 1.229 eV, a change of -0.111 eV. Added to HSE06's gap, that gives 1.31 eV. The spectrum below leaves the coupling out.

#### Which transitions are allowed

A transition's oscillator strength along an axis is f = ΔE |r|² / (ħ²/2m), with r the dipole between its two states, read from VASP's file WAVEDER. It is added up over degenerate levels, for one spin. ħ²/2m is 3.810 eV Å². Here and below, physical constants are CODATA's. V1 is the highest filled band and C1 the lowest empty one. Here a transition counts as allowed if f reaches 0.05 along some axis, as forbidden if it stays under 0.001, and as weak in between. These are the lowest at the points of the further run, among those from at most the 11 highest filled bands to at most the 7 lowest empty ones, with r²SCAN+rVV10's own energies.

At (0.083, 0.083, 0.25):

| ΔE (eV) | From | To | r² along x, y, z (Å²) | f along x | f along y | f along z | Kind |
| --- | --- | --- | --- | --- | --- | --- | --- |
| 1.797 | V1 (Sb p 83% and O p 13%) | C1 (Na s 36%, Sb s 34% and Sb p 16%) | 4.2500, 0.0036, 3.1902 | 2.0041 | 0.0017 | 1.5044 | allowed |
| 1.919 | V2 (Sb p 78% and O p 16%) | C1 (Na s 36%, Sb s 34% and Sb p 16%) | 0.2608, 1.6519, 1.0496 | 0.1313 | 0.8320 | 0.5286 | allowed |
| 2.002 | V3 (Sb p 78% and O p 17%) | C1 (Na s 36%, Sb s 34% and Sb p 16%) | 0.9380, 2.0828, 0.2579 | 0.4928 | 1.0943 | 0.1355 | allowed |
| 2.049 | V4 (Sb p 79% and O p 14%) | C1 (Na s 36%, Sb s 34% and Sb p 16%) | 0.0312, 0.0335, 0.0011 | 0.0168 | 0.0180 | 0.0006 | weak |
| 2.132 | V1 (Sb p 83% and O p 13%) | C2 (Na s 42%, Na p 29% and Sb d 12%) | 0.0223, 0.0217, 0.0150 | 0.0125 | 0.0121 | 0.0084 | weak |
| 2.234 | V5 (Sb p 69% and O p 20%) | C1 (Na s 36%, Sb s 34% and Sb p 16%) | 0.1710, 0.3860, 0.0503 | 0.1003 | 0.2263 | 0.0295 | allowed |
| 2.250 | V6 (Sb p 70% and O p 18%) | C1 (Na s 36%, Sb s 34% and Sb p 16%) | 0.2527, 0.6574, 0.2315 | 0.1492 | 0.3882 | 0.1367 | allowed |
| 2.255 | V2 (Sb p 78% and O p 16%) | C2 (Na s 42%, Na p 29% and Sb d 12%) | 0.1996, 0.0024, 0.0483 | 0.1181 | 0.0014 | 0.0286 | allowed |
| 2.319 | V1 (Sb p 83% and O p 13%) | C3 (Na s 47%, Na p 25%, Sb p 12% and Sb d 12%) | 0.0051, 0.0216, 0.0022 | 0.0031 | 0.0132 | 0.0013 | weak |
| 2.337 | V3 (Sb p 78% and O p 17%) | C2 (Na s 42%, Na p 29% and Sb d 12%) | 0.2392, 0.0068, 0.0144 | 0.1467 | 0.0042 | 0.0088 | allowed |
| 2.384 | V4 (Sb p 79% and O p 14%) | C2 (Na s 42%, Na p 29% and Sb d 12%) | 0.0065, 0.0018, 0.0479 | 0.0040 | 0.0011 | 0.0300 | weak |
| 2.415 | V7 (Sb p 58% and O p 33%) | C1 (Na s 36%, Sb s 34% and Sb p 16%) | 0.0100, 0.0199, 0.0030 | 0.0063 | 0.0126 | 0.0019 | weak |

At Γ:

| ΔE (eV) | From | To | r² along x, y, z (Å²) | f along x | f along y | f along z | Kind |
| --- | --- | --- | --- | --- | --- | --- | --- |
| 1.331 | V1 (Sb p 85% and O p 11%) | C1 (Na s 49% and Sb s 44%) | 13.3352, 0.0001, 2.2163 | 4.6572 | 0.0000 | 0.7740 | allowed |
| 1.387 | V2 (Sb p 75% and O p 20%) | C1 (Na s 49% and Sb s 44%) | 1.5214, 0.0003, 11.4820 | 0.5540 | 0.0001 | 4.1808 | allowed |
| 1.548 | V3 (Sb p 80% and O p 15%) | C1 (Na s 49% and Sb s 44%) | 1.7945, 1.8928, 0.2358 | 0.7293 | 0.7692 | 0.0958 | allowed |
| 1.551 | V4 (Sb p 72% and O p 24%) | C1 (Na s 49% and Sb s 44%) | 0.3566, 9.2415, 0.0583 | 0.1452 | 3.7628 | 0.0237 | allowed |
| 1.614 | V5 (Sb p 84%) | C1 (Na s 49% and Sb s 44%) | 0.0008, 0.4890, 0.0000 | 0.0003 | 0.2072 | 0.0000 | allowed |
| 1.810 | V6 (Sb p 64% and O p 31%) | C1 (Na s 49% and Sb s 44%) | 0.0001, 0.0001, 0.0045 | 0.0000 | 0.0000 | 0.0021 | weak |
| 1.916 | V1 (Sb p 85% and O p 11%) | C2 (Na s 51%, Na p 31% and Sb d 13%) | 0.0016, 0.0000, 0.0001 | 0.0008 | 0.0000 | 0.0001 | forbidden |
| 1.972 | V2 (Sb p 75% and O p 20%) | C2 (Na s 51%, Na p 31% and Sb d 13%) | 0.0002, 0.0000, 0.0003 | 0.0001 | 0.0000 | 0.0001 | forbidden |
| 1.972 | V7 (Sb p 63% and O p 30%) | C1 (Na s 49% and Sb s 44%) | 0.0006, 0.0001, 0.0013 | 0.0003 | 0.0001 | 0.0007 | forbidden |
| 2.006 | V8 (Sb p 50% and O p 43%) | C1 (Na s 49% and Sb s 44%) | 0.0000, 0.0013, 0.0000 | 0.0000 | 0.0007 | 0.0000 | forbidden |
| 2.110 | V1 (Sb p 85% and O p 11%) | C3 (Na s 54%, Na p 26% and Sb d 13%) | 0.0004, 0.0000, 0.0000 | 0.0002 | 0.0000 | 0.0000 | forbidden |
| 2.133 | V3 (Sb p 80% and O p 15%) | C2 (Na s 51%, Na p 31% and Sb d 13%) | 0.0004, 0.0004, 0.0000 | 0.0002 | 0.0002 | 0.0000 | forbidden |

The lowest transition, at Γ, goes from Sb p 85% and O p 11% to Na s 49% and Sb s 44%. It is allowed, with f = 4.657 along x.

#### The spectrum

These are rows of VASP's imaginary part, every 0.1 eV and then every 0.5, on the 6×6×2 mesh, from just under the gap, before any shift.

```
  frequency dependent IMAGINARY DIELECTRIC FUNCTION (independent particle, no local field effects) density-density
     E(ev)      X         Y         Z
    1.100000    0.000000    0.000000    0.000000
    1.200000    0.000000    0.000000    0.000000
    1.300000    0.000000    0.000000    0.000000
    1.400000    0.000000    0.000000    0.000000
    1.500000    0.000418    0.000001    0.000312
    1.600000    0.062685    0.000188    0.046146
    1.700000    1.370457    0.022200    0.998060
    1.800000    4.619673    0.616747    3.583271
    1.900000    3.282222    3.057698    3.385802
    2.000000    1.759496    3.107907    1.249792
    2.100000    0.544430    1.012729    0.204325
    2.200000    0.718329    1.384157    0.610789
    2.300000    2.368843    1.257235    2.802988
    2.400000    5.101817    0.929918    4.524489
    2.500000    6.297088    0.984120    4.313344
    2.600000    7.373257    3.428745    4.445662
    2.700000    6.767039    7.182086    6.089947
    2.800000    8.835744    6.247603    6.402421
    2.900000   12.091614    6.032073    5.890259
    3.000000   11.857590    8.825965    6.131905
    3.100000   13.474355   11.424790    6.455511
    3.200000   14.850492   11.825620    8.219249
    3.300000   14.853498   11.145302   12.303791
    3.400000   13.216073    7.875135   14.716615
    3.500000    9.596523    7.161114   12.891821
    3.600000    6.747852    7.384859    9.197909
    3.700000    6.280390    7.652364    7.509608
    3.800000    5.268596    7.119493    7.037603
    3.900000    4.806098    7.841814    7.485056
    4.000000    6.029691    8.199339    7.833603
    4.100000    7.184513    8.521139    8.334448
    4.200000    6.520896    8.104386    7.658452
    4.300000    5.993859    7.258676    7.090586
    4.400000    5.164670    7.830004    7.132276
    4.500000    4.860738    7.452816    6.077895
    4.600000    4.707952    6.486159    5.118542
    4.700000    5.107747    7.288427    5.374574
    4.800000    4.907306    7.250808    5.747327
    4.900000    4.541663    5.862015    6.162603
    5.000000    4.733394    5.063020    6.493497
    5.100000    5.026880    5.244083    7.077999
    5.200000    4.751545    5.103115    5.940311
    5.300000    5.355592    5.092548    4.738452
    5.400000    5.597550    4.867634    4.618016
    5.500000    4.798013    4.130264    4.115028
    5.600000    3.869211    3.562918    4.042014
    5.700000    3.427519    3.292657    3.609577
    5.800000    3.292315    3.092862    2.993784
    5.900000    3.119952    2.609812    3.065254
    6.000000    2.550909    2.251154    2.957718
    6.100000    1.800380    1.973060    2.367936
    6.200000    1.562339    1.919524    2.165714
    6.300000    1.639300    1.968218    2.216971
    6.400000    1.626796    1.942028    2.027948
    6.500000    1.749547    2.038293    1.757083
    6.600000    1.681092    2.262836    1.797190
    6.700000    1.467568    2.315807    1.851979
    6.800000    1.508938    2.573198    2.036213
    6.900000    1.649471    2.635854    1.967270
    7.000000    1.778804    2.718424    1.975693
    7.100000    1.796015    2.620219    1.832528
    7.200000    1.708438    2.231027    1.580046
    7.300000    1.407067    1.928739    1.545028
    7.400000    1.219876    2.146714    1.558589
    7.500000    1.164451    2.209812    1.522449
    7.600000    1.193888    2.031397    1.555266
    7.700000    1.286569    1.849849    1.587377
    7.800000    1.230298    1.618239    1.476827
    7.900000    1.076047    1.379613    1.234582
    8.000000    1.035124    1.265337    1.093802
    8.100000    0.992830    1.203564    1.033554
    8.200000    0.990231    1.058574    1.020457
    8.300000    1.027291    0.964488    1.094426
    8.400000    0.979547    0.940420    1.091203
    8.500000    0.880979    0.906198    1.072704
    8.600000    0.922629    0.873825    0.986275
    8.700000    0.952506    0.855718    0.898443
    8.800000    0.885762    0.847711    0.825360
    8.900000    0.868661    0.926281    0.731730
    9.000000    0.866464    0.977703    0.713148
    9.100000    0.899111    0.862139    0.700247
    9.200000    0.922191    0.759035    0.727765
    9.300000    0.875561    0.766106    0.740431
    9.400000    0.857056    0.723079    0.708642
    9.500000    0.832848    0.682330    0.647203
    9.600000    0.819748    0.661419    0.613543
    9.700000    0.805482    0.578649    0.574675
    9.800000    0.767247    0.511550    0.521028
    9.900000    0.710510    0.526894    0.488676
   10.000000    0.696228    0.534660    0.504600
   10.100000    0.667680    0.494725    0.534577
   10.200000    0.657884    0.480746    0.527381
   10.300000    0.643203    0.482345    0.506311
   10.400000    0.623219    0.496885    0.496217
   10.500000    0.589836    0.520041    0.453549
   10.600000    0.560957    0.559365    0.434958
   10.700000    0.601741    0.564484    0.476536
   10.800000    0.624494    0.515000    0.502635
   10.900000    0.667868    0.516024    0.536601
   11.000000    0.661345    0.486757    0.555095
   11.100000    0.577228    0.456569    0.576357
   11.200000    0.576186    0.472310    0.562345
   11.300000    0.615962    0.452659    0.518571
   11.500000    0.568042    0.374238    0.485698
   12.000000    0.492527    0.327671    0.463104
   12.500000    0.443633    0.356073    0.358964
   13.000000    0.377236    0.313500    0.330170
   13.500000    0.320150    0.277443    0.316978
   14.000000    0.256136    0.278231    0.269469
   14.500000    0.247299    0.267389    0.239501
   15.000000    0.252017    0.234122    0.209349
   15.500000    0.198839    0.249743    0.210010
   16.000000    0.198897    0.223069    0.212625
   16.500000    0.202939    0.187798    0.236329
   17.000000    0.199179    0.199847    0.216982
   17.500000    0.188574    0.192668    0.201815
   18.000000    0.192206    0.190272    0.195877
   18.500000    0.162151    0.210495    0.157047
   19.000000    0.162521    0.192830    0.189600
   19.500000    0.146012    0.197094    0.173964
   20.000000    0.149376    0.172102    0.170842
   20.500000    0.150293    0.178142    0.172779
   21.000000    0.150895    0.153072    0.162283
   21.500000    0.142210    0.140819    0.142599
   22.000000    0.107484    0.120408    0.122662
   22.500000    0.094230    0.118056    0.104849
   23.000000    0.103768    0.103478    0.103130
   23.500000    0.117920    0.105526    0.098951
   24.000000    0.118651    0.115005    0.102198
   24.500000    0.116622    0.098720    0.109681
```

Every transition under 30 eV was moved up by the 0.088 eV that brings the gap to HSE06's, with its dipole kept, and ε₁ was found again. That takes the mean static permittivity from 6.13 to 6.01, with principal values from 5.74 to 6.34.

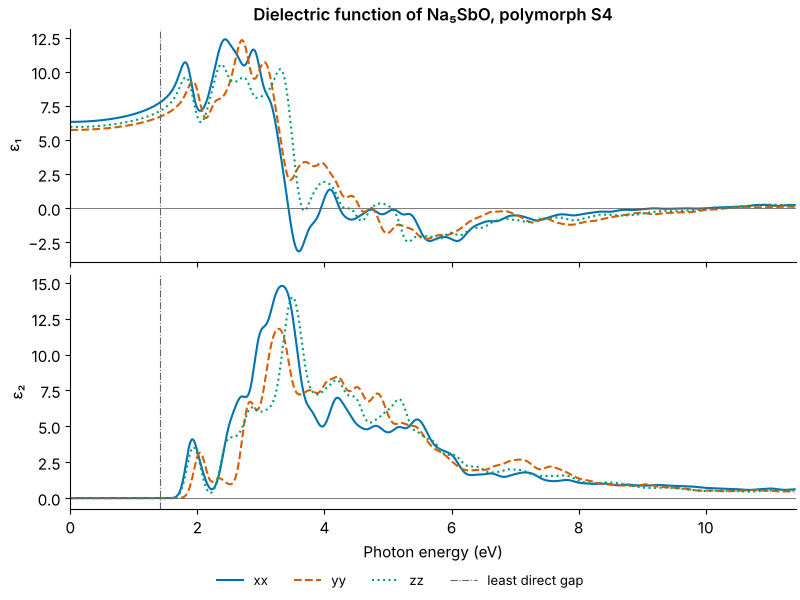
The real (top) and imaginary (bottom) diagonal parts of the dielectric tensor from independent transitions in r²SCAN+rVV10, moved up by 0.09 eV to HSE06's gap, smoothed by 0.05 eV.

The table gives the tensor that results, in the axes above, each value as a mean over 0.02 eV. The complex index is n + ik = √ε, the absorption coefficient is α = 4πk/λ, and the reflectance face on is |(√ε − 1)/(√ε + 1)|². In the table n, k and α are those of the mean of the tensor's diagonal, and R is the mean over its three principal polarisations.

| Energy (eV) | ε₁ xx | ε₁ yy | ε₁ zz | ε₁ xy | ε₁ xz | ε₁ yz | ε₂ xx | ε₂ yy | ε₂ zz | ε₂ xy | ε₂ xz | ε₂ yz | n | k | α (1/µm) | R (%) |
| --- | --- | --- | --- | --- | --- | --- | --- | --- | --- | --- | --- | --- | --- | --- | --- | --- |
| 0.0 | 6.33 | 5.74 | 5.95 | 0.00 | -0.05 | 0.00 | 0.00 | 0.00 | 0.00 | 0.00 | 0.00 | 0.00 | 2.451 | 0.000 | 0.00 | 17.7 |
| 0.5 | 6.46 | 5.83 | 6.06 | 0.00 | -0.05 | 0.00 | 0.00 | 0.00 | 0.00 | 0.00 | 0.00 | 0.00 | 2.473 | 0.000 | 0.00 | 18.0 |
| 0.6 | 6.51 | 5.87 | 6.10 | 0.00 | -0.05 | 0.00 | 0.00 | 0.00 | 0.00 | 0.00 | 0.00 | 0.00 | 2.483 | 0.000 | 0.00 | 18.1 |
| 0.7 | 6.59 | 5.92 | 6.16 | 0.00 | -0.05 | 0.00 | 0.00 | 0.00 | 0.00 | 0.00 | 0.00 | 0.00 | 2.495 | 0.000 | 0.00 | 18.3 |
| 0.8 | 6.67 | 5.99 | 6.24 | 0.00 | -0.05 | 0.00 | 0.00 | 0.00 | 0.00 | 0.00 | 0.00 | 0.00 | 2.510 | 0.000 | 0.00 | 18.5 |
| 0.9 | 6.77 | 6.06 | 6.32 | 0.00 | -0.06 | 0.00 | 0.00 | 0.00 | 0.00 | 0.00 | 0.00 | 0.00 | 2.527 | 0.000 | 0.00 | 18.7 |
| 1.0 | 6.90 | 6.15 | 6.42 | 0.00 | -0.06 | 0.00 | 0.00 | 0.00 | 0.00 | 0.00 | 0.00 | 0.00 | 2.547 | 0.000 | 0.00 | 19.0 |
| 1.1 | 7.04 | 6.25 | 6.55 | 0.00 | -0.06 | 0.00 | 0.00 | 0.00 | 0.00 | 0.00 | 0.00 | 0.00 | 2.571 | 0.000 | 0.00 | 19.3 |
| 1.2 | 7.22 | 6.37 | 6.69 | 0.00 | -0.07 | 0.00 | 0.00 | 0.00 | 0.00 | 0.00 | 0.00 | 0.00 | 2.600 | 0.000 | 0.00 | 19.7 |
| 1.3 | 7.43 | 6.51 | 6.87 | 0.00 | -0.08 | 0.00 | 0.00 | 0.00 | 0.00 | 0.00 | 0.00 | 0.00 | 2.634 | 0.000 | 0.00 | 20.2 |
| 1.4 | 7.70 | 6.68 | 7.09 | 0.00 | -0.09 | 0.00 | 0.00 | 0.00 | 0.00 | 0.00 | 0.00 | 0.00 | 2.675 | 0.000 | 0.00 | 20.8 |
| 1.5 | 8.06 | 6.89 | 7.38 | 0.00 | -0.12 | 0.00 | 0.00 | 0.00 | 0.00 | 0.00 | 0.00 | 0.00 | 2.728 | 0.000 | 0.00 | 21.5 |
| 1.6 | 8.57 | 7.16 | 7.80 | 0.00 | -0.17 | 0.00 | 0.00 | 0.00 | 0.00 | 0.00 | 0.00 | 0.00 | 2.800 | 0.000 | 0.00 | 22.4 |
| 1.7 | 9.53 | 7.53 | 8.56 | 0.00 | -0.33 | 0.00 | 0.09 | 0.00 | 0.07 | 0.00 | -0.06 | 0.00 | 2.923 | 0.009 | 0.16 | 23.9 |
| 1.8 | 11.13 | 8.18 | 9.86 | 0.01 | -0.35 | 0.00 | 1.63 | 0.04 | 1.20 | 0.00 | -0.68 | 0.00 | 3.122 | 0.153 | 2.80 | 26.5 |
| 1.9 | 9.42 | 9.40 | 8.92 | 0.03 | 0.86 | -0.01 | 4.68 | 0.84 | 3.73 | 0.02 | -0.52 | 0.01 | 3.082 | 0.500 | 9.62 | 27.5 |
| 2.0 | 6.96 | 8.91 | 6.38 | -0.04 | 0.37 | -0.01 | 3.19 | 3.32 | 3.26 | 0.07 | 0.59 | 0.00 | 2.785 | 0.585 | 11.85 | 24.0 |
| 2.1 | 7.23 | 6.33 | 6.28 | -0.07 | -0.22 | 0.00 | 1.62 | 2.81 | 1.05 | -0.05 | 0.36 | -0.01 | 2.596 | 0.352 | 7.48 | 20.6 |
| 2.2 | 8.66 | 7.03 | 8.04 | 0.02 | -0.31 | 0.00 | 0.46 | 0.90 | 0.19 | -0.03 | 0.06 | 0.00 | 2.814 | 0.092 | 2.04 | 22.6 |
| 2.3 | 10.86 | 8.05 | 10.01 | 0.01 | -0.36 | 0.00 | 0.85 | 1.43 | 0.82 | 0.00 | -0.07 | 0.00 | 3.109 | 0.166 | 3.87 | 26.4 |
| 2.4 | 12.56 | 8.04 | 10.81 | 0.00 | -0.21 | 0.00 | 2.87 | 1.28 | 3.29 | 0.00 | -0.51 | 0.00 | 3.258 | 0.380 | 9.25 | 28.4 |
| 2.5 | 12.10 | 8.98 | 9.36 | 0.00 | 0.29 | 0.00 | 5.31 | 0.92 | 4.32 | -0.01 | -0.34 | 0.00 | 3.232 | 0.544 | 13.79 | 29.0 |
| 2.6 | 11.52 | 10.88 | 9.21 | 0.01 | 0.25 | -0.01 | 6.36 | 1.09 | 4.22 | 0.00 | -0.11 | 0.01 | 3.300 | 0.589 | 15.53 | 30.2 |
| 2.7 | 10.37 | 12.87 | 9.62 | 0.00 | 0.45 | -0.02 | 7.32 | 3.91 | 4.71 | 0.02 | 0.11 | -0.01 | 3.401 | 0.781 | 21.37 | 32.1 |
| 2.8 | 10.75 | 10.81 | 9.36 | -0.02 | -0.07 | 0.00 | 6.74 | 7.16 | 6.29 | -0.01 | 0.31 | -0.01 | 3.363 | 1.001 | 28.41 | 32.8 |
| 2.9 | 12.15 | 9.03 | 7.93 | 0.00 | 0.17 | -0.01 | 9.44 | 6.11 | 6.22 | -0.02 | 0.03 | 0.00 | 3.303 | 1.098 | 32.28 | 32.7 |
| 3.0 | 9.50 | 10.57 | 8.22 | 0.01 | -0.09 | -0.02 | 12.07 | 6.31 | 5.98 | 0.01 | 0.49 | -0.01 | 3.307 | 1.228 | 37.33 | 34.0 |
| 3.1 | 8.27 | 10.79 | 8.41 | -0.03 | -0.22 | -0.02 | 11.92 | 9.27 | 6.14 | 0.01 | -0.02 | -0.03 | 3.322 | 1.371 | 43.09 | 35.3 |
| 3.2 | 7.20 | 8.28 | 9.28 | -0.02 | -0.19 | 0.00 | 13.89 | 11.58 | 6.62 | -0.03 | 0.37 | -0.04 | 3.299 | 1.621 | 52.58 | 37.6 |
| 3.3 | 4.19 | 5.36 | 10.54 | 0.03 | -0.43 | 0.02 | 14.83 | 11.93 | 8.73 | -0.03 | -0.07 | -0.02 | 3.186 | 1.857 | 62.12 | 40.1 |
| 3.4 | 1.13 | 2.30 | 9.17 | 0.02 | -0.39 | 0.00 | 14.76 | 10.69 | 12.66 | 0.02 | 0.04 | 0.00 | 2.965 | 2.142 | 73.82 | 42.5 |
| 3.5 | -2.22 | 2.04 | 4.72 | -0.02 | -0.43 | 0.01 | 12.83 | 7.65 | 14.49 | 0.00 | -0.39 | -0.04 | 2.576 | 2.263 | 80.29 | 42.5 |
| 3.6 | -3.52 | 3.17 | 0.55 | 0.01 | -0.02 | 0.03 | 9.14 | 7.17 | 12.57 | -0.01 | -0.43 | -0.01 | 2.202 | 2.187 | 79.78 | 42.1 |
| 3.7 | -2.10 | 3.51 | -0.48 | 0.00 | -0.13 | 0.01 | 6.56 | 7.36 | 8.80 | 0.00 | -0.08 | -0.01 | 1.986 | 1.906 | 71.50 | 38.6 |
| 3.8 | -1.15 | 3.05 | 0.97 | -0.01 | -0.16 | 0.02 | 6.16 | 7.59 | 7.38 | -0.01 | -0.65 | -0.01 | 2.008 | 1.754 | 67.54 | 35.1 |
| 3.9 | -0.68 | 3.18 | 1.68 | 0.00 | 0.56 | 0.02 | 5.15 | 7.14 | 7.09 | -0.02 | -0.36 | -0.01 | 2.000 | 1.615 | 63.84 | 32.5 |
| 4.0 | 0.86 | 3.39 | 2.01 | 0.02 | 0.42 | 0.03 | 4.88 | 8.01 | 7.60 | -0.02 | 0.31 | 0.01 | 2.148 | 1.590 | 64.47 | 31.1 |
| 4.1 | 1.63 | 2.45 | 1.78 | 0.02 | -0.26 | 0.00 | 6.21 | 8.24 | 7.88 | 0.02 | 0.43 | 0.02 | 2.196 | 1.694 | 70.41 | 32.8 |
| 4.2 | 0.41 | 1.90 | 0.91 | 0.00 | -0.49 | -0.01 | 7.24 | 8.60 | 8.43 | 0.00 | -0.03 | -0.01 | 2.149 | 1.883 | 80.17 | 36.3 |
| 4.3 | -0.57 | 0.63 | -0.11 | 0.01 | -0.43 | 0.01 | 6.49 | 7.94 | 7.53 | 0.00 | -0.37 | -0.02 | 1.911 | 1.916 | 83.50 | 37.3 |
| 4.4 | -0.89 | 0.98 | 0.09 | 0.01 | -0.17 | 0.04 | 5.85 | 7.26 | 7.04 | 0.00 | -0.48 | -0.01 | 1.841 | 1.824 | 81.35 | 35.9 |
| 4.5 | -0.73 | 0.69 | -0.52 | 0.00 | -0.04 | 0.03 | 5.12 | 7.90 | 7.14 | 0.01 | -0.72 | 0.03 | 1.807 | 1.858 | 84.74 | 36.5 |
| 4.6 | -0.45 | -0.47 | -1.11 | 0.00 | 0.57 | 0.01 | 4.84 | 7.27 | 5.88 | 0.00 | -0.48 | 0.02 | 1.637 | 1.832 | 85.43 | 36.3 |
| 4.7 | -0.06 | 0.06 | -0.19 | 0.00 | 0.30 | 0.01 | 4.76 | 6.51 | 5.13 | 0.01 | 0.01 | 0.01 | 1.644 | 1.663 | 79.23 | 32.6 |
| 4.8 | -0.17 | -0.10 | 0.28 | -0.01 | 0.14 | 0.01 | 5.14 | 7.38 | 5.44 | 0.01 | -0.15 | 0.02 | 1.730 | 1.729 | 84.14 | 33.6 |
| 4.9 | -0.52 | -1.55 | 0.41 | 0.00 | 0.13 | -0.01 | 4.82 | 7.09 | 5.77 | 0.00 | -0.13 | 0.02 | 1.638 | 1.799 | 89.34 | 35.5 |
| 5.0 | -0.27 | -1.97 | 0.17 | -0.01 | 0.18 | 0.00 | 4.50 | 5.72 | 6.13 | 0.00 | -0.26 | 0.00 | 1.550 | 1.759 | 89.12 | 35.5 |
| 5.1 | -0.01 | -1.30 | -0.06 | 0.00 | 0.30 | 0.00 | 4.80 | 5.05 | 6.61 | -0.01 | -0.16 | 0.02 | 1.589 | 1.727 | 89.25 | 34.6 |
| 5.2 | -0.45 | -1.17 | -1.42 | 0.01 | 0.30 | -0.01 | 5.02 | 5.30 | 7.10 | -0.01 | -0.14 | 0.01 | 1.562 | 1.859 | 97.97 | 37.4 |
| 5.3 | -0.41 | -1.45 | -2.70 | 0.00 | 0.39 | 0.00 | 4.75 | 5.08 | 5.69 | 0.01 | -0.04 | 0.02 | 1.392 | 1.859 | 99.85 | 39.1 |
| 5.4 | -0.52 | -1.54 | -2.10 | -0.01 | 0.32 | -0.02 | 5.42 | 5.07 | 4.65 | -0.01 | 0.12 | 0.02 | 1.386 | 1.820 | 99.59 | 38.9 |
| 5.5 | -1.61 | -2.14 | -2.09 | 0.01 | 0.17 | -0.01 | 5.51 | 4.78 | 4.57 | -0.01 | 0.15 | 0.01 | 1.299 | 1.906 | 106.24 | 42.0 |
| 5.6 | -2.39 | -2.29 | -2.04 | 0.02 | 0.06 | -0.02 | 4.71 | 4.06 | 4.11 | 0.00 | 0.02 | 0.00 | 1.141 | 1.881 | 106.79 | 43.8 |
| 5.7 | -2.39 | -2.14 | -2.09 | 0.00 | 0.21 | -0.01 | 3.81 | 3.52 | 4.06 | 0.01 | -0.10 | -0.01 | 1.045 | 1.817 | 104.96 | 44.1 |
| 5.8 | -2.13 | -1.92 | -2.37 | -0.01 | 0.33 | 0.00 | 3.43 | 3.28 | 3.50 | 0.01 | 0.06 | 0.00 | 0.970 | 1.755 | 103.15 | 44.2 |
| 5.9 | -2.07 | -2.01 | -1.97 | -0.01 | 0.24 | -0.01 | 3.25 | 3.01 | 2.94 | 0.00 | 0.16 | 0.00 | 0.910 | 1.687 | 100.86 | 44.0 |
| 6.0 | -2.25 | -1.87 | -1.72 | 0.00 | 0.20 | 0.00 | 3.07 | 2.55 | 3.07 | 0.00 | 0.24 | 0.00 | 0.879 | 1.649 | 100.28 | 43.9 |
| 6.1 | -2.48 | -1.64 | -2.02 | 0.00 | -0.02 | 0.00 | 2.44 | 2.22 | 2.88 | 0.00 | 0.24 | 0.01 | 0.773 | 1.626 | 100.52 | 46.6 |
| 6.2 | -2.06 | -1.27 | -1.88 | 0.00 | 0.02 | -0.01 | 1.73 | 1.95 | 2.32 | 0.00 | 0.02 | 0.00 | 0.675 | 1.481 | 93.07 | 46.1 |
| 6.3 | -1.49 | -0.91 | -1.49 | 0.00 | 0.15 | -0.01 | 1.57 | 1.92 | 2.18 | 0.00 | 0.08 | -0.01 | 0.706 | 1.339 | 85.53 | 40.3 |
| 6.4 | -1.21 | -0.70 | -1.40 | 0.00 | 0.09 | 0.00 | 1.65 | 1.97 | 2.23 | 0.00 | 0.20 | -0.01 | 0.754 | 1.294 | 83.95 | 36.8 |
| 6.5 | -1.02 | -0.53 | -1.46 | 0.01 | -0.04 | 0.00 | 1.62 | 1.94 | 1.97 | 0.00 | 0.14 | 0.00 | 0.740 | 1.246 | 82.08 | 35.5 |
| 6.6 | -0.92 | -0.25 | -1.11 | 0.00 | 0.00 | 0.00 | 1.75 | 2.06 | 1.75 | 0.01 | 0.03 | 0.00 | 0.789 | 1.175 | 78.59 | 31.8 |
| 6.7 | -0.99 | -0.25 | -0.91 | 0.00 | 0.05 | -0.01 | 1.65 | 2.29 | 1.81 | 0.00 | 0.05 | -0.01 | 0.816 | 1.175 | 79.78 | 31.4 |
| 6.8 | -0.81 | -0.21 | -0.74 | 0.00 | 0.08 | 0.00 | 1.45 | 2.33 | 1.88 | 0.00 | 0.04 | -0.01 | 0.834 | 1.132 | 78.00 | 29.5 |
| 6.9 | -0.54 | -0.23 | -0.79 | 0.00 | 0.11 | 0.00 | 1.54 | 2.59 | 2.04 | 0.00 | 0.14 | 0.00 | 0.895 | 1.149 | 80.38 | 28.0 |
| 7.0 | -0.52 | -0.46 | -0.86 | 0.00 | 0.00 | 0.00 | 1.67 | 2.65 | 1.97 | 0.00 | 0.18 | 0.00 | 0.887 | 1.183 | 83.93 | 29.1 |
| 7.1 | -0.56 | -0.65 | -0.91 | 0.00 | -0.10 | 0.00 | 1.79 | 2.71 | 1.97 | 0.01 | 0.08 | 0.00 | 0.884 | 1.220 | 87.81 | 30.2 |
| 7.2 | -0.70 | -0.98 | -1.04 | -0.01 | 0.00 | 0.00 | 1.79 | 2.56 | 1.78 | 0.00 | -0.03 | -0.01 | 0.815 | 1.254 | 91.50 | 33.3 |
| 7.3 | -0.88 | -1.08 | -0.90 | 0.00 | 0.07 | 0.00 | 1.68 | 2.18 | 1.57 | 0.00 | 0.04 | -0.01 | 0.739 | 1.225 | 90.66 | 34.8 |
| 7.4 | -0.89 | -0.81 | -0.77 | 0.00 | 0.06 | 0.00 | 1.37 | 1.94 | 1.54 | 0.00 | 0.06 | 0.00 | 0.704 | 1.149 | 86.18 | 33.8 |
| 7.5 | -0.71 | -0.70 | -0.71 | 0.00 | 0.10 | 0.00 | 1.22 | 2.19 | 1.56 | 0.00 | 0.10 | 0.00 | 0.739 | 1.119 | 85.04 | 31.8 |
| 7.6 | -0.56 | -0.98 | -0.69 | 0.00 | 0.05 | 0.01 | 1.17 | 2.18 | 1.53 | 0.00 | 0.19 | 0.00 | 0.722 | 1.125 | 86.64 | 32.2 |
| 7.7 | -0.44 | -1.10 | -0.66 | 0.00 | -0.07 | 0.00 | 1.21 | 2.02 | 1.57 | 0.00 | 0.17 | 0.01 | 0.717 | 1.116 | 87.07 | 31.3 |
| 7.8 | -0.45 | -1.19 | -0.76 | 0.00 | -0.11 | 0.00 | 1.28 | 1.83 | 1.58 | 0.00 | 0.07 | 0.00 | 0.692 | 1.131 | 89.43 | 32.7 |
| 7.9 | -0.54 | -1.22 | -0.90 | 0.00 | -0.06 | 0.00 | 1.21 | 1.58 | 1.45 | 0.00 | 0.02 | 0.00 | 0.625 | 1.131 | 90.56 | 35.8 |
| 8.0 | -0.48 | -1.12 | -0.87 | 0.00 | -0.01 | 0.00 | 1.06 | 1.36 | 1.20 | 0.00 | 0.03 | 0.00 | 0.564 | 1.068 | 86.62 | 36.7 |
| 8.1 | -0.39 | -0.99 | -0.72 | 0.00 | -0.02 | 0.00 | 1.03 | 1.26 | 1.08 | 0.00 | 0.06 | 0.00 | 0.558 | 1.006 | 82.58 | 34.7 |
| 8.2 | -0.33 | -0.95 | -0.61 | 0.00 | -0.04 | 0.00 | 0.99 | 1.19 | 1.03 | 0.00 | 0.04 | 0.00 | 0.552 | 0.967 | 80.37 | 33.6 |
| 8.3 | -0.25 | -0.89 | -0.48 | 0.00 | 0.00 | 0.00 | 0.99 | 1.04 | 1.03 | 0.00 | 0.02 | 0.00 | 0.555 | 0.920 | 77.42 | 31.8 |
| 8.4 | -0.24 | -0.75 | -0.46 | 0.00 | 0.01 | 0.00 | 1.02 | 0.96 | 1.10 | 0.00 | 0.08 | 0.00 | 0.572 | 0.899 | 76.51 | 30.4 |
| 8.5 | -0.27 | -0.66 | -0.48 | 0.00 | -0.05 | 0.00 | 0.97 | 0.94 | 1.09 | 0.00 | 0.09 | 0.00 | 0.562 | 0.887 | 76.41 | 30.4 |
| 8.6 | -0.19 | -0.58 | -0.52 | 0.00 | -0.08 | 0.00 | 0.88 | 0.90 | 1.07 | 0.00 | 0.05 | 0.00 | 0.553 | 0.857 | 74.69 | 29.6 |
| 8.7 | -0.10 | -0.51 | -0.53 | 0.00 | -0.06 | 0.00 | 0.93 | 0.87 | 0.98 | 0.00 | 0.01 | 0.00 | 0.557 | 0.831 | 73.31 | 28.7 |
| 8.8 | -0.13 | -0.45 | -0.51 | 0.00 | -0.04 | 0.00 | 0.95 | 0.85 | 0.89 | 0.00 | 0.00 | 0.00 | 0.550 | 0.816 | 72.75 | 28.6 |
| 8.9 | -0.12 | -0.35 | -0.47 | 0.00 | -0.02 | 0.00 | 0.89 | 0.85 | 0.82 | 0.00 | 0.01 | 0.00 | 0.544 | 0.781 | 70.44 | 27.6 |
| 9.0 | -0.06 | -0.31 | -0.40 | 0.00 | -0.03 | 0.00 | 0.87 | 0.94 | 0.73 | 0.00 | 0.03 | 0.00 | 0.559 | 0.755 | 68.92 | 26.0 |
| 9.1 | -0.02 | -0.41 | -0.31 | 0.00 | -0.04 | 0.00 | 0.87 | 0.97 | 0.71 | 0.00 | 0.02 | 0.00 | 0.566 | 0.753 | 69.41 | 25.3 |
| 9.2 | 0.01 | -0.47 | -0.25 | 0.00 | -0.03 | 0.00 | 0.91 | 0.84 | 0.70 | 0.00 | 0.00 | 0.00 | 0.554 | 0.737 | 68.75 | 25.7 |
| 9.3 | -0.04 | -0.37 | -0.20 | 0.00 | -0.01 | 0.00 | 0.91 | 0.76 | 0.73 | 0.00 | 0.01 | 0.00 | 0.557 | 0.718 | 67.70 | 24.8 |
| 9.4 | -0.03 | -0.34 | -0.21 | 0.00 | -0.03 | 0.00 | 0.87 | 0.76 | 0.74 | 0.00 | 0.02 | 0.00 | 0.557 | 0.711 | 67.71 | 24.4 |
| 9.5 | -0.03 | -0.34 | -0.23 | 0.00 | -0.03 | 0.00 | 0.85 | 0.72 | 0.70 | 0.00 | 0.01 | 0.00 | 0.540 | 0.701 | 67.49 | 25.1 |
| 9.6 | -0.02 | -0.29 | -0.20 | 0.00 | -0.02 | 0.00 | 0.83 | 0.68 | 0.64 | 0.00 | 0.02 | 0.00 | 0.532 | 0.674 | 65.56 | 24.7 |
| 9.7 | -0.01 | -0.30 | -0.17 | 0.00 | -0.05 | 0.00 | 0.82 | 0.65 | 0.61 | 0.00 | 0.02 | 0.00 | 0.526 | 0.660 | 64.89 | 24.6 |
| 9.8 | -0.02 | -0.27 | -0.15 | 0.00 | -0.05 | 0.00 | 0.80 | 0.57 | 0.57 | 0.00 | -0.01 | 0.00 | 0.509 | 0.635 | 63.11 | 25.1 |
| 9.9 | -0.03 | -0.18 | -0.10 | 0.00 | -0.02 | 0.00 | 0.76 | 0.51 | 0.51 | 0.00 | -0.02 | 0.00 | 0.500 | 0.594 | 59.64 | 24.1 |
| 10.0 | 0.00 | -0.11 | -0.02 | 0.00 | -0.02 | 0.00 | 0.71 | 0.53 | 0.49 | 0.00 | -0.01 | 0.00 | 0.517 | 0.557 | 56.42 | 21.2 |
| 10.1 | 0.04 | -0.10 | 0.04 | 0.00 | -0.02 | 0.00 | 0.69 | 0.53 | 0.51 | 0.00 | -0.02 | 0.00 | 0.533 | 0.542 | 55.46 | 19.8 |
| 10.2 | 0.05 | -0.06 | 0.06 | 0.00 | 0.01 | 0.00 | 0.67 | 0.49 | 0.54 | 0.00 | -0.03 | 0.00 | 0.539 | 0.523 | 54.10 | 18.9 |
| 10.3 | 0.08 | -0.01 | 0.05 | 0.00 | 0.02 | 0.00 | 0.66 | 0.48 | 0.52 | 0.00 | 0.01 | 0.00 | 0.547 | 0.506 | 52.79 | 17.7 |
| 10.4 | 0.10 | 0.04 | 0.09 | 0.00 | 0.00 | 0.00 | 0.64 | 0.48 | 0.51 | 0.00 | 0.02 | 0.00 | 0.559 | 0.487 | 51.29 | 16.4 |
| 10.5 | 0.11 | 0.08 | 0.09 | 0.00 | -0.01 | 0.00 | 0.62 | 0.50 | 0.50 | 0.00 | 0.01 | 0.00 | 0.567 | 0.476 | 50.67 | 15.6 |
| 10.6 | 0.13 | 0.11 | 0.12 | 0.00 | -0.02 | 0.00 | 0.59 | 0.53 | 0.45 | 0.00 | 0.01 | 0.00 | 0.572 | 0.456 | 48.99 | 14.6 |
| 10.7 | 0.20 | 0.10 | 0.20 | 0.00 | -0.02 | 0.00 | 0.56 | 0.56 | 0.44 | 0.00 | -0.01 | 0.00 | 0.597 | 0.435 | 47.20 | 12.9 |
| 10.8 | 0.24 | 0.07 | 0.25 | 0.00 | -0.01 | 0.00 | 0.60 | 0.55 | 0.48 | 0.00 | -0.02 | 0.00 | 0.617 | 0.442 | 48.40 | 12.4 |
| 10.9 | 0.25 | 0.08 | 0.27 | 0.00 | 0.01 | 0.00 | 0.63 | 0.51 | 0.51 | 0.00 | -0.01 | 0.00 | 0.626 | 0.440 | 48.63 | 12.1 |
| 11.0 | 0.23 | 0.09 | 0.27 | 0.00 | 0.01 | 0.00 | 0.67 | 0.51 | 0.54 | 0.00 | 0.01 | 0.00 | 0.634 | 0.454 | 50.65 | 12.2 |
| 11.1 | 0.17 | 0.08 | 0.26 | 0.00 | -0.02 | 0.00 | 0.65 | 0.48 | 0.56 | 0.00 | 0.01 | 0.00 | 0.615 | 0.457 | 51.44 | 13.1 |
| 11.2 | 0.19 | 0.12 | 0.24 | 0.00 | -0.02 | 0.00 | 0.57 | 0.46 | 0.58 | 0.00 | -0.02 | 0.00 | 0.611 | 0.437 | 49.66 | 12.6 |
| 11.3 | 0.26 | 0.12 | 0.20 | 0.00 | 0.01 | 0.00 | 0.58 | 0.47 | 0.56 | 0.00 | -0.02 | 0.00 | 0.619 | 0.435 | 49.77 | 12.1 |
| 11.4 | 0.23 | 0.10 | 0.20 | 0.00 | 0.03 | 0.00 | 0.62 | 0.45 | 0.52 | 0.00 | 0.00 | 0.00 | 0.606 | 0.435 | 50.23 | 12.8 |
| 11.5 | 0.21 | 0.12 | 0.22 | 0.00 | 0.01 | 0.00 | 0.59 | 0.40 | 0.49 | 0.00 | 0.02 | 0.00 | 0.596 | 0.414 | 48.30 | 12.7 |
| 12.0 | 0.22 | 0.26 | 0.28 | 0.00 | 0.00 | 0.00 | 0.53 | 0.32 | 0.48 | 0.00 | -0.03 | 0.00 | 0.618 | 0.358 | 43.57 | 10.0 |
| 12.5 | 0.27 | 0.35 | 0.29 | 0.00 | -0.01 | 0.00 | 0.47 | 0.35 | 0.37 | 0.00 | 0.01 | 0.00 | 0.634 | 0.316 | 40.05 | 8.4 |
| 13.0 | 0.33 | 0.41 | 0.36 | 0.00 | 0.02 | 0.00 | 0.38 | 0.30 | 0.33 | 0.00 | -0.01 | 0.00 | 0.658 | 0.255 | 33.60 | 6.5 |
| 13.5 | 0.36 | 0.45 | 0.39 | 0.00 | -0.01 | 0.00 | 0.33 | 0.29 | 0.32 | 0.00 | 0.01 | 0.00 | 0.675 | 0.232 | 31.77 | 5.6 |
| 14.0 | 0.37 | 0.48 | 0.46 | 0.00 | 0.00 | 0.00 | 0.29 | 0.29 | 0.26 | 0.00 | 0.01 | 0.00 | 0.690 | 0.201 | 28.49 | 4.8 |
| 14.5 | 0.48 | 0.52 | 0.49 | 0.00 | -0.01 | 0.00 | 0.24 | 0.27 | 0.24 | 0.00 | 0.01 | 0.00 | 0.724 | 0.175 | 25.67 | 3.6 |
| 15.0 | 0.51 | 0.54 | 0.54 | 0.00 | -0.01 | 0.00 | 0.26 | 0.24 | 0.22 | 0.00 | 0.00 | 0.00 | 0.745 | 0.162 | 24.67 | 3.0 |
| 15.5 | 0.52 | 0.57 | 0.57 | 0.00 | -0.01 | 0.00 | 0.21 | 0.26 | 0.22 | 0.00 | 0.00 | 0.00 | 0.759 | 0.152 | 23.81 | 2.6 |
| 16.0 | 0.58 | 0.60 | 0.62 | 0.00 | 0.00 | 0.00 | 0.21 | 0.21 | 0.21 | 0.00 | 0.00 | 0.00 | 0.786 | 0.134 | 21.76 | 2.0 |
| 16.5 | 0.60 | 0.62 | 0.64 | 0.00 | -0.01 | 0.00 | 0.21 | 0.19 | 0.23 | 0.00 | -0.01 | 0.00 | 0.799 | 0.132 | 22.12 | 1.8 |
| 17.0 | 0.63 | 0.66 | 0.65 | 0.00 | 0.00 | 0.00 | 0.20 | 0.19 | 0.21 | 0.00 | 0.00 | 0.00 | 0.813 | 0.124 | 21.36 | 1.5 |
| 17.5 | 0.67 | 0.68 | 0.65 | 0.00 | 0.00 | 0.00 | 0.18 | 0.19 | 0.21 | 0.00 | 0.00 | 0.00 | 0.824 | 0.117 | 20.71 | 1.3 |
| 18.0 | 0.66 | 0.69 | 0.66 | 0.00 | 0.00 | 0.00 | 0.20 | 0.19 | 0.20 | 0.00 | -0.01 | 0.00 | 0.828 | 0.119 | 21.75 | 1.3 |
| 18.5 | 0.66 | 0.70 | 0.67 | 0.00 | 0.00 | 0.00 | 0.17 | 0.22 | 0.17 | 0.00 | 0.00 | 0.00 | 0.831 | 0.110 | 20.59 | 1.2 |
| 19.0 | 0.69 | 0.70 | 0.71 | 0.00 | 0.00 | 0.00 | 0.17 | 0.19 | 0.17 | 0.00 | 0.00 | 0.00 | 0.845 | 0.106 | 20.34 | 1.0 |
| 19.5 | 0.70 | 0.71 | 0.71 | 0.00 | 0.00 | 0.00 | 0.15 | 0.20 | 0.17 | 0.00 | 0.00 | 0.00 | 0.846 | 0.103 | 20.37 | 1.0 |
| 20.0 | 0.72 | 0.70 | 0.72 | 0.00 | 0.00 | 0.00 | 0.16 | 0.18 | 0.17 | 0.00 | 0.00 | 0.00 | 0.852 | 0.100 | 20.25 | 0.9 |
| 20.5 | 0.74 | 0.72 | 0.73 | 0.00 | 0.00 | 0.00 | 0.15 | 0.18 | 0.17 | 0.00 | 0.00 | 0.00 | 0.860 | 0.099 | 20.49 | 0.8 |
| 21.0 | 0.75 | 0.71 | 0.73 | 0.00 | -0.01 | 0.00 | 0.15 | 0.16 | 0.16 | 0.00 | 0.00 | 0.00 | 0.859 | 0.092 | 19.54 | 0.8 |
| 21.5 | 0.73 | 0.72 | 0.71 | 0.00 | -0.01 | 0.00 | 0.15 | 0.14 | 0.15 | 0.00 | 0.01 | 0.00 | 0.853 | 0.087 | 18.91 | 0.9 |
| 22.0 | 0.74 | 0.73 | 0.73 | 0.00 | -0.01 | 0.00 | 0.11 | 0.13 | 0.13 | 0.00 | 0.00 | 0.00 | 0.859 | 0.071 | 15.94 | 0.7 |
| 22.5 | 0.77 | 0.75 | 0.75 | 0.00 | 0.00 | 0.00 | 0.10 | 0.12 | 0.11 | 0.00 | 0.00 | 0.00 | 0.871 | 0.062 | 14.12 | 0.6 |
| 23.0 | 0.79 | 0.75 | 0.77 | 0.00 | 0.00 | 0.00 | 0.11 | 0.11 | 0.11 | 0.00 | 0.00 | 0.00 | 0.880 | 0.061 | 14.13 | 0.5 |
| 23.5 | 0.80 | 0.78 | 0.78 | 0.00 | 0.00 | 0.00 | 0.12 | 0.10 | 0.10 | 0.00 | 0.00 | 0.00 | 0.888 | 0.061 | 14.46 | 0.5 |
| 24.0 | 0.80 | 0.77 | 0.78 | 0.00 | 0.00 | 0.00 | 0.12 | 0.11 | 0.11 | 0.00 | 0.00 | 0.00 | 0.888 | 0.064 | 15.60 | 0.5 |
| 24.5 | 0.79 | 0.77 | 0.79 | 0.00 | -0.01 | 0.00 | 0.12 | 0.10 | 0.11 | 0.00 | 0.00 | 0.00 | 0.887 | 0.062 | 15.29 | 0.5 |

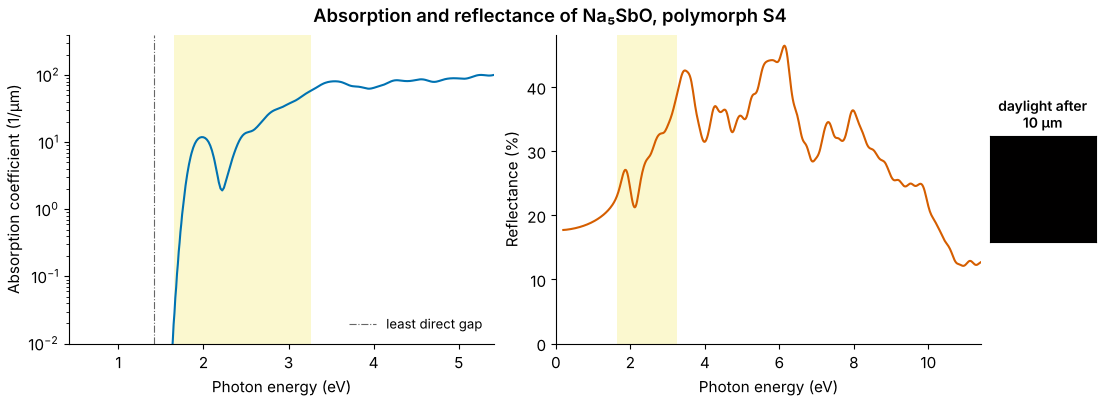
The absorption coefficient of the mean permittivity (left), and the reflectance face on as a mean over polarisations, smoothed by 0.05 eV (middle), moved up by 0.09 eV to HSE06's gap. Yellow marks the visible range. The square is the colour of daylight after 10 µm of the crystal, with no loss to reflection.

Daylight that has passed 10 µm of the crystal has the CIELAB coordinates L* 0, a* 0, b* 0, which is black. With no shift it has L* 0, a* 0, b* 0, which is black. Daylight and the eye are the CIE's standards, D65 and the observer of 1931.

These are the most prominent peaks of the mean ε₂ between bands below 11 eV, after smoothing by 0.1 eV. The shares are those of the transitions within 0.25 eV of each, by the shells on which they start and end.

| Energy (eV) | ε₂ | Largest shares |
| --- | --- | --- |
| 1.96 | 2.62 | Sb p → Na s 27%, Sb p → Sb s 25% and Sb p → Sb p 15% |
| 3.38 | 11.94 | Sb p → Na s 22%, Sb p → Na p 11% and Sb p → Sb p 11% |

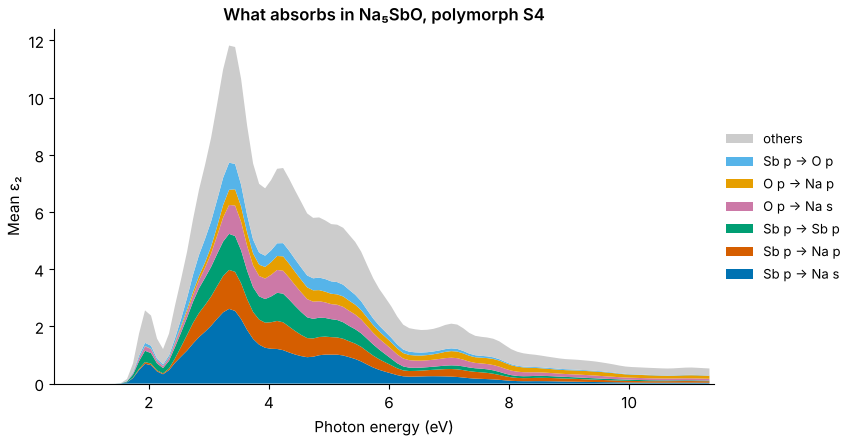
The mean ε₂, moved up by 0.09 eV to HSE06's gap, smoothed by 0.1 eV and split by the shells on which its transitions start and end. The shares are those at the coarser mesh's points, by the states' weights in the atoms' spheres.

#### Energy loss and films

A fast electron loses energy in proportion to −Im(1/ε), which peaks at a plasmon, where ε₁ passes through zero. A peak at which ε₁ stays far from zero comes from transitions between bands, and the main plasmon can lie above the range shown. Local fields, which are left out, move such peaks, and transitions above 30 eV count here only by their static part.

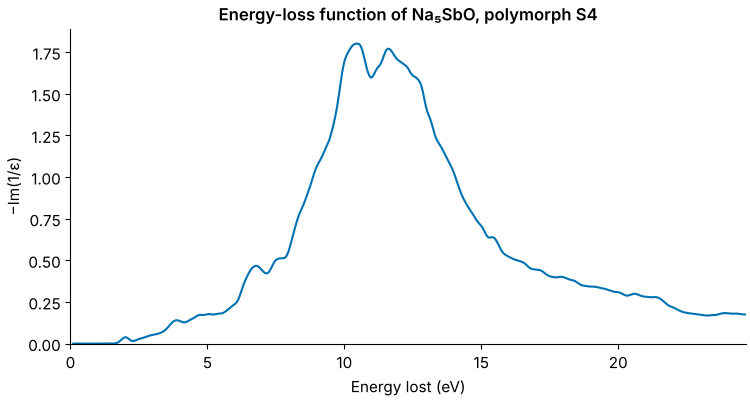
The loss function of the mean permittivity, as fast electrons would see it at small angles, moved up by 0.09 eV to HSE06's gap, smoothed by 0.1 eV.

| Peak (eV) | −Im(1/ε) | ε₁ there | ε₂ there |
| --- | --- | --- | --- |
| 10.46 | 1.80 | 0.09 | 0.54 |

A free-standing film of thickness d passes the share |(1 − r²) e^(iδ) / (1 − r² e^(2iδ))|² of the light, with r = (√ε − 1)/(√ε + 1) and δ = 2π √ε d/λ. The table gives it in %, for the mean permittivity.

| Wavelength (nm) | 50 nm | 200 nm | 1000 nm |
| --- | --- | --- | --- |
| 193 | 2.4 | 0.0 | 0.0 |
| 248 | 1.1 | 0.0 | 0.0 |
| 355 | 1.1 | 0.0 | 0.0 |
| 405 | 7.0 | 0.0 | 0.0 |
| 486 | 22.8 | 2.9 | 0.0 |
| 589 | 34.6 | 16.0 | 0.1 |
| 656 | 25.1 | 9.8 | 0.0 |
| 1064 | 63.2 | 99.2 | 83.4 |
| 1550 | 79.1 | 52.9 | 66.0 |
| 2500 | 90.9 | 51.1 | 99.5 |

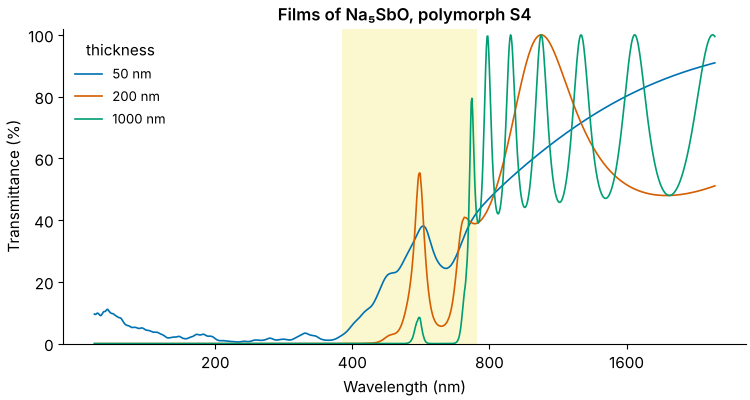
The transmittance of free-standing films of fine grains, with their interference fringes, moved up by 0.09 eV to HSE06's gap. Yellow marks the visible range.

#### Refractive index

Under the gap the principal indices are the roots of the tensor's eigenvalues, and the birefringence is the greatest less the least. The lattice's part, which lowers the index in the infrared, is left out.

| Wavelength (nm) | Least | Middle | Greatest | Mean | Birefringence |
| --- | --- | --- | --- | --- | --- |
| 1064 | 2.514 | 2.575 | 2.676 | 2.589 | 0.162 |
| 1550 | 2.447 | 2.496 | 2.584 | 2.509 | 0.138 |
| 2500 | 2.414 | 2.459 | 2.542 | 2.472 | 0.127 |
| 5000 | 2.400 | 2.443 | 2.523 | 2.455 | 0.123 |

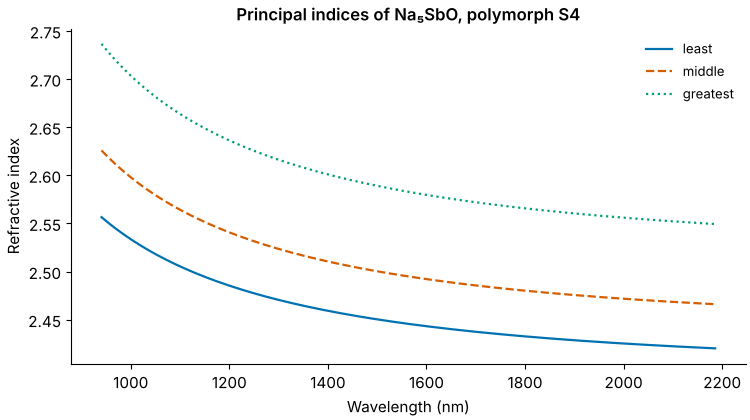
The three principal refractive indices where the crystal doesn't absorb by direct transitions, moved up by 0.09 eV to HSE06's gap. The lattice's part is left out.

Up to 1.06 eV the mean permittivity fits Sellmeier's form n² = 3.0375 + 2.9684 λ²/(λ² − 0.21513), with λ in µm, and misses by 1.4e-04 as a root mean square. From it come the group index, n − λ dn/dλ, and the dispersion of the group velocity, λ³/(2πc²) d²n/dλ². The lattice's part, which turns the dispersion negative in the infrared, is left out.

| Wavelength (nm) | Index | Group index | Dispersion (fs²/mm) |
| --- | --- | --- | --- |
| 1550 | 2.510 | 2.637 | 1172 |
| 2500 | 2.472 | 2.517 | 613 |

#### Excitons

The band structure's run gave the edges' curvatures along x, y and z, as inverse masses in units of the free electron's: 3.885, 0.367, 0.840 for holes and 6.698, 5.428, 5.648 for electrons. Their means are 1.697 and 5.925, so the reduced mass is μ = 1/(1.697 + 5.925) = 0.131. With the electronic permittivity ε = 6.01, the hydrogen model binds an exciton by 13.606 eV × μ/ε² = 49 meV, at a radius of 0.529 Å × ε/μ = 24.2 Å. The model leaves out the masses' anisotropy, and the lattice's own screening, which would lower the binding. kT at 300 K is 25.9 meV.

#### As a solar absorber

A film of thickness d with a mirror behind it absorbs the share 1 − exp(−2αd) of each energy in the standard spectrum AM1.5G (ASTM G173, 1000 W/m²), which gives its short-circuit current J. Its dark current is taken as the emission of a perfect absorber with its gap of 1.4181 eV, without spin–orbit coupling, at 300 K: J₀ = 2πq (kT)³ (x² + 2x + 2) exp(−x)/(h³c²) = 1.28e-18 mA/cm², with q the electron's charge and x the gap over kT. So a weak edge lowers the current, and isn't allowed to raise the open-circuit voltage, V = kT ln(J/J₀ + 1)/q. The efficiency is the greatest power on the diode's curve, J × V × the fill factor, over the sunlight's. All the sunlight above the gap would give 32.1 mA/cm² and 33.2%, which is Shockley and Queisser's limit. Defects, reflection and transport are left out.

| Thickness (nm) | J (mA/cm²) | Share of the light above the gap (%) | V (V) | Fill factor | Efficiency (%) |
| --- | --- | --- | --- | --- | --- |
| 50 | 12.62 | 39 | 1.131 | 0.893 | 12.7 |
| 100 | 16.29 | 51 | 1.137 | 0.893 | 16.5 |
| 200 | 19.02 | 59 | 1.141 | 0.894 | 19.4 |
| 500 | 21.10 | 66 | 1.144 | 0.894 | 21.6 |
| 1000 | 21.96 | 68 | 1.145 | 0.894 | 22.5 |
| 2000 | 22.55 | 70 | 1.146 | 0.894 | 23.1 |
| 5000 | 23.24 | 72 | 1.146 | 0.894 | 23.8 |

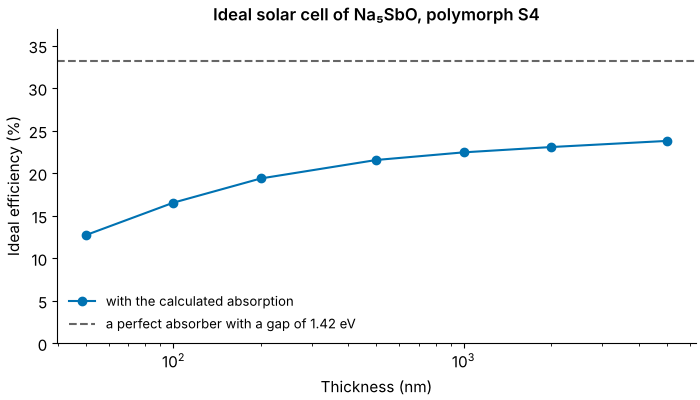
An ideal solar cell's efficiency against the film's thickness, with two passes of the light and a perfect absorber's dark current.

#### Error bars

Each value was found again from the coarser mesh's spectrum, and with the gap raised by its own error bar. Its error bar is the root of the sum of the two changes' squares. That covers the sampling of the Brillouin zone alone. The last column has each value with r²SCAN+rVV10's own gap, and so shows how much it hangs on the functional. Neither covers excitons, local fields or the lattice's motion.

|  | Finer mesh | Coarser mesh | Gap raised by its error bar | ± | With no shift |
| --- | --- | --- | --- | --- | --- |
| Mean electronic permittivity after the shift | 6.006 | 5.967 | 5.980 | 0.046 | 6.125 |
| Least principal permittivity | 5.737 | 5.699 | 5.714 | 0.045 | 5.845 |
| Greatest principal permittivity | 6.336 | 6.162 | 6.307 | 0.176 | 6.469 |
| Mean index at 1064 nm | 2.5885 | 2.5768 | 2.5803 | 0.0143 | 2.6285 |
| Birefringence at 1064 nm without local fields | 0.1620 | 0.1323 | 0.1599 | 0.0297 | 0.1727 |
| Energy at which absorption first reaches 1 per µm (eV) | 1.756 | 1.903 | 1.774 | 0.148 | 1.671 |
| Absorption 0.5 eV above the least direct gap (1/µm) | 10.53 | 1.60 | 10.64 | 8.94 | 10.04 |
| Absorption 1 eV above the least direct gap (1/µm) | 10.38 | 1.43 | 10.46 | 8.94 | 9.98 |
| Ideal solar efficiency of a 500 nm film (%) | 21.56 | 17.19 | 21.38 | 4.37 | 22.18 |
| Ideal solar efficiency of a 2 µm film (%) | 23.08 | 18.56 | 22.90 | 4.53 | 23.71 |
| Solar limit of a perfect absorber with the same gap (%) | 33.18 | 33.18 | 32.92 | 0.26 | 33.56 |
| Reflectance at 589 nm (%) | 20.57 | 34.82 | 20.88 | 14.26 | 22.42 |

The error bar of HSE06's gaps is the 0.0190 eV between its two meshes, and covers the mesh alone.

#### Limits

The shift rests on HSE06. Another hybrid can give another gap, which the error bars don't cover.

Local fields differ between the axes, so they can change the birefringence by far more than its error bar here. A self-consistent response to a field includes them, and this spectrum doesn't.

Gaussians at a few k-points give the absorption just above the edge as separate bumps, and what they spill under the least direct gap is cut from ε₂ but kept in ε₁. So the onset and any thin film's efficiency are rough.



Further known sources of error: the limited number of empty bands.

## Carrier masses of Na5SbO (S4)

The bands are VASP's, in r²SCAN, with a Hubbard U where the polymorph has one.

The values are those of state S4, which stands for the polymorph.

### The bands

The cell, in Å, is the one relaxed in r²SCAN+rVV10, with 28 atoms. Tensors below are in its Cartesian frame, directions in square brackets are the nearest short multiples of its vectors, within 8°, and k-points are fractions of its reciprocal vectors.

```
    5.9022    -0.0016     0.0097
    0.0000     6.3199    -0.0020
    0.1258    -0.0025    15.9659
```

The density was found in r²SCAN without spin–orbit coupling, in VASP, with plane waves to 500 eV on a 5×4×2 mesh. rVV10, which serves the forces, is left out.

VASP printed these iterations, with the energy, its change and the residuals:

```
       N       E                     dE             d eps       ncg     rms          rms(c)
DAV:   1    -0.223836720816E+03   -0.22384E+03   -0.53194E+00  8010   0.136E+01    0.243E+00
DAV:   2    -0.223618788657E+03    0.21793E+00   -0.68165E-01 11410   0.795E+00    0.802E-01
DAV:   3    -0.223616358893E+03    0.24298E-02   -0.24396E-01 11360   0.198E+00    0.745E-01
DAV:   4    -0.223613871871E+03    0.24870E-02   -0.59839E-02 10350   0.131E+00    0.328E-01
DAV:   5    -0.223607258693E+03    0.66132E-02   -0.13141E-02  9100   0.713E-01    0.203E-01
DAV:   6    -0.223606538095E+03    0.72060E-03   -0.11011E-02  8430   0.410E-01    0.134E-01
DAV:   7    -0.223606081741E+03    0.45635E-03   -0.15375E-03  7330   0.249E-01    0.550E-02
DAV:   8    -0.223605957987E+03    0.12375E-03   -0.36646E-04  6010   0.185E-01    0.109E-02
DAV:   9    -0.223605925476E+03    0.32511E-04   -0.32917E-05  3860   0.826E-02    0.778E-03
DAV:  10    -0.223605864050E+03    0.61426E-04   -0.33583E-05  3770   0.147E-01    0.457E-03
DAV:  11    -0.223605878965E+03   -0.14915E-04   -0.16710E-05  3770   0.760E-02    0.286E-03
DAV:  12    -0.223605877690E+03    0.12746E-05   -0.14896E-05  3740   0.858E-02
   1 F= -.22360588E+03 E0= -.22360588E+03  d E =-.119596E-10
```

Transport needs the bands' slopes within a few kT of each edge, which a uniform mesh smooths over where a valley is narrow. So the levels were found on an 8×8×4 mesh, and its spacing was then halved, up to three times, wherever a band bends sharply near an edge. That gave 189 distinct k-points, 132 of them on the uniform mesh. 12 valence and 4 conduction bands come within 1.2 eV of the edges, and BoltzTraP2 fitted each by a Fourier series that reaches 236 Å in real space. The density, the levels and the fit took 3525 s on 60 CPUs (AMD EPYC).

These are the levels in eV that VASP returned at the 160 k-points that come nearest to either edge, with the nearest first. V1 is the highest valence level and C1 the lowest conduction level.

| k | V3 | V2 | V1 | C1 | C2 | C3 |
| --- | --- | --- | --- | --- | --- | --- |
| (0, 0, 0) | 1.1192 | 1.2791 | 1.3359 | 2.6992 | 3.2851 | 3.4771 |
| (0, 0.031, 0) | 1.1173 | 1.2788 | 1.3346 | 2.7192 | 3.2958 | 3.4841 |
| (0, 0, 0.062) | 1.1203 | 1.2692 | 1.3335 | 2.7123 | 3.2876 | 3.4781 |
| (0, 0.031, 0.062) | 1.1185 | 1.2700 | 1.3321 | 2.7320 | 3.2983 | 3.4850 |
| (0, 0.031, −0.062) | 1.1189 | 1.2703 | 1.3321 | 2.7320 | 3.2983 | 3.4851 |
| (0, 0.062, 0) | 1.1121 | 1.2779 | 1.3306 | 2.7762 | 3.3273 | 3.5046 |
| (0, 0, 0.125) | 1.1233 | 1.2395 | 1.3281 | 2.7503 | 3.2952 | 3.4806 |
| (0.031, 0, 0.062) | 1.1128 | 1.2559 | 1.3273 | 2.7399 | 3.2987 | 3.4954 |
| (0.031, 0.031, 0.062) | 1.1122 | 1.2577 | 1.3267 | 2.7590 | 3.3094 | 3.5024 |
| (0.031, −0.031, 0.062) | 1.1141 | 1.2580 | 1.3266 | 2.7589 | 3.3094 | 3.5024 |
| (0, 0.062, 0.125) | 1.1177 | 1.2521 | 1.3226 | 2.8225 | 3.3365 | 3.5087 |
| (0, 0.062, −0.125) | 1.1183 | 1.2528 | 1.3226 | 2.8224 | 3.3365 | 3.5088 |
| (0.031, 0.031, 0) | 1.1126 | 1.2744 | 1.3171 | 2.7470 | 3.3078 | 3.5015 |
| (0.031, −0.031, 0) | 1.1141 | 1.2745 | 1.3169 | 2.7470 | 3.3078 | 3.5015 |
| (0.031, 0, 0) | 1.1137 | 1.2745 | 1.3168 | 2.7276 | 3.2970 | 3.4945 |
| (0, 0.125, 0) | 1.0915 | 1.2706 | 1.3163 | 2.9698 | 3.4406 | 3.5825 |
| (0, 0, 0.25) | 1.1093 | 1.1588 | 1.3156 | 2.8849 | 3.3218 | 3.4873 |
| (0.062, 0, 0.125) | 1.1050 | 1.1957 | 1.3155 | 2.8502 | 3.3389 | 3.5474 |
| (0.062, 0, 0.25) | 1.1006 | 1.1668 | 1.3144 | 2.9699 | 3.3633 | 3.5499 |
| (0.062, 0.062, 0.125) | 1.1000 | 1.2167 | 1.3136 | 2.9160 | 3.3808 | 3.5761 |
| (0.062, −0.062, 0.125) | 1.1020 | 1.2172 | 1.3134 | 2.9159 | 3.3808 | 3.5761 |
| (0.062, 0.062, 0.25) | 1.1064 | 1.1840 | 1.3107 | 3.0277 | 3.4024 | 3.5817 |
| (0.062, −0.062, 0.25) | 1.1087 | 1.1842 | 1.3106 | 3.0277 | 3.4025 | 3.5816 |
| (0, 0.062, 0.25) | 1.1299 | 1.1930 | 1.3091 | 2.9461 | 3.3603 | 3.5179 |
| (0, 0.062, −0.25) | 1.1314 | 1.1939 | 1.3091 | 2.9460 | 3.3603 | 3.5180 |
| (0, 0.125, −0.125) | 1.0986 | 1.2595 | 1.3077 | 3.0058 | 3.4471 | 3.5882 |
| (0, 0.125, 0.125) | 1.0981 | 1.2588 | 1.3075 | 3.0059 | 3.4471 | 3.5881 |
| (0.062, 0.125, 0.125) | 1.0837 | 1.2294 | 1.3053 | 3.0870 | 3.4942 | 3.6564 |
| (0.062, −0.125, 0.125) | 1.0853 | 1.2301 | 1.3051 | 3.0869 | 3.4943 | 3.6562 |
| (0, 0, 0.375) | 1.1029 | 1.1628 | 1.3036 | 3.0662 | 3.3469 | 3.4821 |
| (0.062, 0, 0.375) | 1.0945 | 1.1719 | 1.2990 | 3.1385 | 3.3864 | 3.5399 |
| (0, 0, 0.5) | 1.0991 | 1.1690 | 1.2980 | 3.2405 | 3.2756 | 3.4169 |
| (0, 0.188, 0) | 1.0575 | 1.2495 | 1.2971 | 3.2128 | 3.5814 | 3.6974 |
| (0, 0.062, 0.375) | 1.1242 | 1.1637 | 1.2964 | 3.1155 | 3.3795 | 3.5153 |
| (0, 0.062, −0.375) | 1.1270 | 1.1632 | 1.2964 | 3.1154 | 3.3797 | 3.5156 |
| (0.062, 0.062, 0.375) | 1.1027 | 1.1756 | 1.2944 | 3.1869 | 3.4199 | 3.5783 |
| (0.062, −0.062, 0.375) | 1.1045 | 1.1754 | 1.2943 | 3.1869 | 3.4200 | 3.5783 |
| (0.062, 0.125, 0) | 1.0824 | 1.2507 | 1.2914 | 3.0537 | 3.4909 | 3.6514 |
| (0, 0.125, −0.25) | 1.1155 | 1.2262 | 1.2909 | 3.1049 | 3.4622 | 3.6020 |
| (0, 0.125, 0.25) | 1.1146 | 1.2249 | 1.2908 | 3.1050 | 3.4621 | 3.6016 |
| (0.125, 0, 0.25) | 1.0761 | 1.1412 | 1.2908 | 3.1814 | 3.4893 | 3.7024 |
| (0.062, −0.125, 0) | 1.0837 | 1.2510 | 1.2908 | 3.0538 | 3.4910 | 3.6512 |
| (0, 0.062, 0.5) | 1.1045 | 1.1660 | 1.2906 | 3.2796 | 3.3101 | 3.4579 |
| (0.062, 0.062, 0) | 1.0988 | 1.2515 | 1.2905 | 2.8758 | 3.3746 | 3.5730 |
| (0.062, −0.062, 0) | 1.1006 | 1.2517 | 1.2899 | 2.8758 | 3.3746 | 3.5729 |
| (0, 0.188, −0.125) | 1.0667 | 1.2447 | 1.2888 | 3.2383 | 3.5842 | 3.7021 |
| (0.062, 0.188, 0.125) | 1.0557 | 1.2191 | 1.2888 | 3.3088 | 3.6385 | 3.7705 |
| (0.062, −0.188, 0.125) | 1.0572 | 1.2197 | 1.2887 | 3.3089 | 3.6388 | 3.7703 |
| (0, 0.188, 0.125) | 1.0662 | 1.2442 | 1.2885 | 3.2384 | 3.5841 | 3.7019 |
| (0.062, 0, 0) | 1.1067 | 1.2410 | 1.2871 | 2.8069 | 3.3318 | 3.5450 |
| (0.062, 0, 0.5) | 1.0909 | 1.1781 | 1.2839 | 3.2939 | 3.3447 | 3.4670 |
| (0.062, 0, −0.25) | 1.1009 | 1.1512 | 1.2823 | 2.9705 | 3.3790 | 3.5471 |
| (0.125, 0.125, 0.25) | 1.0822 | 1.1633 | 1.2816 | 3.3702 | 3.6446 | 3.8392 |
| (0.125, −0.125, 0.25) | 1.0835 | 1.1636 | 1.2815 | 3.3703 | 3.6448 | 3.8389 |
| (0.062, 0.188, 0) | 1.0538 | 1.2318 | 1.2808 | 3.2837 | 3.6396 | 3.7654 |
| (0.062, −0.188, 0) | 1.0549 | 1.2320 | 1.2804 | 3.2838 | 3.6398 | 3.7650 |
| (0.062, 0, −0.375) | 1.0948 | 1.1683 | 1.2803 | 3.1340 | 3.4192 | 3.5236 |
| (0.062, 0.062, 0.5) | 1.0989 | 1.1777 | 1.2785 | 3.3329 | 3.3792 | 3.5080 |
| (0.062, −0.062, 0.5) | 1.0980 | 1.1775 | 1.2784 | 3.3329 | 3.3793 | 3.5080 |
| (0.062, 0.062, −0.25) | 1.1327 | 1.1745 | 1.2776 | 3.0271 | 3.4188 | 3.5790 |
| (0.062, −0.062, −0.25) | 1.1341 | 1.1719 | 1.2776 | 3.0272 | 3.4189 | 3.5787 |
| (0.062, 0, −0.125) | 1.1059 | 1.2038 | 1.2769 | 2.8518 | 3.3460 | 3.5464 |
| (0.062, 0.062, −0.375) | 1.1207 | 1.1672 | 1.2748 | 3.1808 | 3.4534 | 3.5590 |
| (0.062, −0.062, −0.375) | 1.1198 | 1.1667 | 1.2747 | 3.1809 | 3.4534 | 3.5588 |
| (0.062, −0.062, −0.125) | 1.1129 | 1.2329 | 1.2740 | 2.9169 | 3.3882 | 3.5752 |
| (0.062, 0.062, −0.125) | 1.1115 | 1.2343 | 1.2739 | 2.9169 | 3.3882 | 3.5754 |
| (0, 0.25, 0) | 1.0185 | 1.2128 | 1.2732 | 3.4498 | 3.6924 | 3.8054 |
| (0, 0.125, 0.5) | 1.1322 | 1.1610 | 1.2691 | 3.3813 | 3.4005 | 3.5712 |
| (0.125, 0, 0) | 1.0822 | 1.1204 | 1.2612 | 3.0640 | 3.4558 | 3.7155 |
| (0.125, 0, 0.5) | 1.0667 | 1.1940 | 1.2596 | 3.4347 | 3.5049 | 3.5816 |
| (0.125, 0.125, 0) | 1.0613 | 1.1872 | 1.2550 | 3.2686 | 3.6218 | 3.8361 |
| (0.125, −0.125, 0) | 1.0633 | 1.1869 | 1.2545 | 3.2686 | 3.6219 | 3.8358 |
| (0.125, 0, −0.25) | 1.0767 | 1.1551 | 1.2518 | 3.1825 | 3.5058 | 3.6896 |
| (0.125, 0.125, 0.5) | 1.0909 | 1.1924 | 1.2507 | 3.5849 | 3.6380 | 3.7363 |
| (0.125, −0.125, 0.5) | 1.0897 | 1.1921 | 1.2506 | 3.5847 | 3.6384 | 3.7364 |
| (0, 0.25, −0.25) | 1.0733 | 1.2004 | 1.2483 | 3.5097 | 3.6887 | 3.8154 |
| (0, 0.25, 0.25) | 1.0741 | 1.1998 | 1.2476 | 3.5098 | 3.6885 | 3.8148 |
| (0.125, 0.25, 0.25) | 1.0623 | 1.1460 | 1.2396 | 3.7405 | 3.9176 | 4.0843 |
| (0.125, −0.25, 0.25) | 1.0610 | 1.1465 | 1.2396 | 3.7410 | 3.9177 | 4.0840 |
| (0.125, 0.125, −0.25) | 1.1177 | 1.1717 | 1.2393 | 3.3641 | 3.6664 | 3.8293 |
| (0.125, −0.125, −0.25) | 1.1193 | 1.1694 | 1.2391 | 3.3641 | 3.6665 | 3.8288 |
| (0.25, 0, 0.5) | 0.9786 | 1.1799 | 1.2245 | 3.5984 | 3.6351 | 3.9694 |
| (0.125, 0.25, 0) | 1.0166 | 1.1617 | 1.2205 | 3.6818 | 3.9328 | 4.0775 |
| (0.125, −0.25, 0) | 1.0177 | 1.1618 | 1.2200 | 3.6820 | 3.9333 | 4.0769 |
| (0.125, 0.25, 0.5) | 1.0977 | 1.1683 | 1.2139 | 3.8416 | 3.8651 | 4.0924 |
| (0.125, −0.25, 0.5) | 1.0966 | 1.1677 | 1.2139 | 3.8411 | 3.8658 | 4.0932 |
| (0.25, 0.125, 0.5) | 0.9982 | 1.1633 | 1.2115 | 3.7876 | 3.8154 | 4.1156 |
| (0.25, −0.125, 0.5) | 0.9975 | 1.1631 | 1.2115 | 3.7874 | 3.8156 | 4.1156 |
| (0.25, 0, 0.25) | 0.9859 | 1.1202 | 1.2069 | 3.5970 | 3.7314 | 3.9489 |
| (0, 0.375, 0) | 1.0409 | 1.1150 | 1.2021 | 3.7429 | 3.7539 | 3.9674 |
| (0.125, 0.25, −0.25) | 1.1050 | 1.1602 | 1.1983 | 3.7270 | 3.9334 | 4.0883 |
| (0, 0.25, 0.5) | 1.1555 | 1.1720 | 1.1978 | 3.6242 | 3.6388 | 3.8540 |
| (0.125, −0.25, −0.25) | 1.1065 | 1.1585 | 1.1977 | 3.7268 | 3.9339 | 4.0879 |
| (0, 0.375, −0.25) | 1.0732 | 1.1080 | 1.1918 | 3.7543 | 3.7771 | 3.9567 |
| (0, 0.375, 0.25) | 1.0749 | 1.1078 | 1.1908 | 3.7552 | 3.7764 | 3.9557 |
| (0.25, 0.125, 0.25) | 1.0191 | 1.1178 | 1.1894 | 3.7868 | 3.9081 | 4.0850 |
| (0.25, −0.125, 0.25) | 1.0197 | 1.1173 | 1.1892 | 3.7866 | 3.9082 | 4.0850 |
| (0.25, 0, −0.25) | 0.9865 | 1.1560 | 1.1784 | 3.6242 | 3.6851 | 3.9044 |
| (0.25, 0.125, −0.25) | 1.0225 | 1.1458 | 1.1695 | 3.7805 | 3.8795 | 4.0673 |
| (0.25, −0.125, −0.25) | 1.0220 | 1.1460 | 1.1693 | 3.7808 | 3.8793 | 4.0672 |
| (0.125, −0.375, 0.25) | 1.0450 | 1.0747 | 1.1660 | 4.0017 | 4.0091 | 4.2157 |
| (0.125, 0.375, 0.25) | 1.0469 | 1.0748 | 1.1656 | 4.0010 | 4.0098 | 4.2148 |
| (0.25, 0.25, 0.5) | 1.0150 | 1.1137 | 1.1655 | 4.1605 | 4.2395 | 4.4002 |
| (0.25, −0.25, 0.5) | 1.0139 | 1.1138 | 1.1653 | 4.1598 | 4.2398 | 4.4023 |
| (0.25, 0, 0) | 0.9908 | 1.0502 | 1.1629 | 3.6725 | 3.7673 | 3.8153 |
| (0.375, 0, −0.25) | 0.8997 | 1.0237 | 1.1616 | 3.6599 | 3.7342 | 3.9893 |
| (0, 0.375, 0.5) | 1.0861 | 1.1424 | 1.1558 | 3.7705 | 3.8071 | 3.9585 |
| (0.125, −0.375, 0.5) | 1.0579 | 1.1189 | 1.1519 | 4.0010 | 4.0215 | 4.2179 |
| (0.125, 0.375, 0.5) | 1.0585 | 1.1203 | 1.1513 | 4.0008 | 4.0217 | 4.2176 |
| (0.125, 0.375, 0) | 1.0161 | 1.0714 | 1.1494 | 3.9852 | 4.0078 | 4.2458 |
| (0.125, −0.375, 0) | 1.0166 | 1.0712 | 1.1493 | 3.9860 | 4.0072 | 4.2457 |
| (0.375, 0.125, −0.25) | 0.9234 | 1.0136 | 1.1447 | 3.8262 | 3.8858 | 4.1190 |
| (0.375, −0.125, −0.25) | 0.9231 | 1.0143 | 1.1447 | 3.8258 | 3.8860 | 4.1185 |
| (0.25, 0.125, 0) | 1.0259 | 1.0720 | 1.1431 | 3.8350 | 3.9243 | 3.9974 |
| (0.25, −0.125, 0) | 1.0282 | 1.0702 | 1.1431 | 3.8350 | 3.9244 | 3.9972 |
| (0.25, 0.25, −0.25) | 1.0500 | 1.0939 | 1.1417 | 4.0903 | 4.3430 | 4.4009 |
| (0.25, −0.25, −0.25) | 1.0492 | 1.0948 | 1.1411 | 4.0902 | 4.3430 | 4.4026 |
| (0.125, 0.375, −0.25) | 1.0532 | 1.0936 | 1.1398 | 3.9859 | 4.0139 | 4.2433 |
| (0.25, 0.25, 0.25) | 1.0303 | 1.0964 | 1.1397 | 4.1609 | 4.2894 | 4.3705 |
| (0.25, −0.25, 0.25) | 1.0309 | 1.0965 | 1.1393 | 4.1614 | 4.2884 | 4.3714 |
| (0.125, −0.375, −0.25) | 1.0541 | 1.0933 | 1.1388 | 3.9864 | 4.0136 | 4.2418 |
| (0.5, 0, 0) | 0.7777 | 1.0980 | 1.1331 | 3.7055 | 3.7695 | 3.9588 |
| (0.375, 0, 0.25) | 0.9492 | 1.0188 | 1.1276 | 3.6829 | 3.7452 | 3.9255 |
| (0.375, 0, 0.5) | 0.8612 | 1.0908 | 1.1272 | 3.6214 | 3.6810 | 4.0242 |
| (0, 0.5, 0.5) | 1.0129 | 1.1220 | 1.1244 | 3.8398 | 3.8495 | 3.9713 |
| (0, 0.5, 0.25) | 1.0140 | 1.1171 | 1.1196 | 3.8003 | 3.8093 | 4.0333 |
| (0.5, 0.125, 0) | 0.8120 | 1.0716 | 1.1167 | 3.8535 | 3.9036 | 4.0946 |
| (0, 0.5, 0) | 1.0158 | 1.1118 | 1.1161 | 3.7766 | 3.7848 | 4.0793 |
| (0.375, 0.125, 0.5) | 0.8800 | 1.0698 | 1.1096 | 3.7903 | 3.8438 | 4.1676 |
| (0.375, −0.125, 0.5) | 0.8794 | 1.0699 | 1.1096 | 3.7899 | 3.8440 | 4.1680 |
| (0.375, 0.125, 0.25) | 0.9700 | 1.0145 | 1.1038 | 3.8462 | 3.9043 | 4.0691 |
| (0.375, −0.125, 0.25) | 0.9700 | 1.0137 | 1.1038 | 3.8461 | 3.9042 | 4.0694 |
| (0.125, 0.5, 0.5) | 1.0231 | 1.0985 | 1.1014 | 4.0645 | 4.0702 | 4.2034 |
| (0.375, 0.25, −0.25) | 0.9472 | 1.0002 | 1.1009 | 4.1471 | 4.2291 | 4.3856 |
| (0.375, −0.25, −0.25) | 0.9467 | 1.0017 | 1.1006 | 4.1465 | 4.2294 | 4.3845 |
| (0.25, 0.25, 0) | 1.0428 | 1.0838 | 1.0993 | 4.1002 | 4.3595 | 4.3963 |
| (0.375, 0, 0) | 0.9408 | 1.0746 | 1.0989 | 3.7637 | 3.8068 | 3.8650 |
| (0.25, −0.25, 0) | 1.0439 | 1.0846 | 1.0976 | 4.1005 | 4.3597 | 4.3957 |
| (0.25, 0.375, 0.5) | 1.0084 | 1.0512 | 1.0964 | 4.3549 | 4.4005 | 4.5113 |
| (0.25, −0.375, 0.5) | 1.0070 | 1.0522 | 1.0957 | 4.3521 | 4.4037 | 4.5110 |
| (0.5, 0, 0.25) | 0.8349 | 1.0372 | 1.0951 | 3.7215 | 3.7734 | 3.9056 |
| (0.375, 0.125, 0) | 0.9326 | 1.0628 | 1.0944 | 3.9226 | 3.9499 | 4.0133 |
| (0.375, −0.125, 0) | 0.9319 | 1.0627 | 1.0944 | 3.9226 | 3.9497 | 4.0129 |
| (0.125, 0.5, 0.25) | 0.9998 | 1.0845 | 1.0937 | 4.0490 | 4.0528 | 4.2542 |
| (0.125, 0.5, −0.25) | 0.9989 | 1.0786 | 1.0870 | 4.0387 | 4.0524 | 4.2907 |
| (0.25, 0.375, −0.25) | 1.0198 | 1.0324 | 1.0828 | 4.2753 | 4.4795 | 4.5875 |
| (0.25, −0.375, −0.25) | 1.0191 | 1.0342 | 1.0814 | 4.2737 | 4.4828 | 4.5875 |
| (0.5, 0.125, 0.25) | 0.8686 | 1.0252 | 1.0778 | 3.8696 | 3.9077 | 4.0453 |
| (0.5, 0.125, −0.25) | 0.8676 | 1.0256 | 1.0778 | 3.8701 | 3.9079 | 4.0450 |
| (0.5, 0.25, 0) | 0.8939 | 1.0186 | 1.0749 | 4.1507 | 4.1797 | 4.2564 |
| (0.125, 0.5, 0) | 0.9721 | 1.0706 | 1.0726 | 4.0352 | 4.0403 | 4.3397 |
| (0.375, 0.25, 0) | 0.9913 | 1.0229 | 1.0723 | 4.1958 | 4.2431 | 4.3225 |
| (0.375, −0.25, 0) | 0.9919 | 1.0232 | 1.0717 | 4.1948 | 4.2436 | 4.3223 |
| (0.375, 0.25, 0.5) | 0.8945 | 1.0260 | 1.0700 | 4.1492 | 4.2187 | 4.3977 |
| (0.375, −0.25, 0.5) | 0.8938 | 1.0267 | 1.0698 | 4.1487 | 4.2186 | 4.3988 |
| (0.25, 0.375, 0.25) | 0.9962 | 1.0475 | 1.0696 | 4.3089 | 4.4571 | 4.5486 |
| (0.25, −0.375, 0.25) | 0.9963 | 1.0487 | 1.0687 | 4.3109 | 4.4548 | 4.5469 |
| (0.375, 0.375, −0.25) | 0.9328 | 1.0117 | 1.0563 | 4.1928 | 4.4207 | 4.4786 |
| (0.375, −0.375, −0.25) | 0.9337 | 1.0135 | 1.0552 | 4.1922 | 4.4218 | 4.4800 |
| (0.375, −0.25, 0.25) | 0.9710 | 1.0209 | 1.0525 | 4.1874 | 4.2403 | 4.3320 |

BoltzTraP2 returned 1.3359 eV for the valence band's top and 2.6992 eV for the conduction band's bottom. Their difference is a gap of 1.363 eV, against 1.330 eV in the run that relaxed the cell, which had rVV10 and other settings. A semilocal gap is too narrow, and a hybrid functional widens it by mixing in exact exchange. In separate runs in our DFT code, the dielectric-dependent hybrid of r²SCAN made this state's gap 0.716 eV wider than r²SCAN did, so for transport the two sides were moved that much further apart. That matters only for carriers that heat excites across it, and leaves the masses as they are.

A series can swing between its points, so 24 further k-points beside the edges were calculated and kept out of the fit:

| k | V1 calculated | V1 fitted | C1 calculated | C1 fitted |
| --- | --- | --- | --- | --- |
| (0.004, −0.009, −0.011) | 1.3352 | 1.3351 | 2.7016 | 2.7016 |
| (−0.02, −0.007, 0.028) | 1.3240 | 1.3240 | 2.7142 | 2.7142 |
| (−0.012, 0.024, −0.071) | 1.3337 | 1.3341 | 2.7315 | 2.7314 |
| (−0.051, 0.044, 0.057) | 1.2758 | 1.2889 | 2.8189 | 2.8191 |
| (0.004, −0.009, 0.239) | 1.3177 | 1.3178 | 2.8725 | 2.8736 |
| (−0.02, −0.007, 0.278) | 1.3053 | 1.3050 | 2.9322 | 2.9270 |
| (−0.012, 0.024, 0.179) | 1.3158 | 1.3153 | 2.8148 | 2.8180 |
| (−0.051, 0.044, 0.307) | 1.2850 | 1.2852 | 3.0432 | 3.0343 |
| (0.004, −0.009, 0.489) | 1.2979 | 1.2979 | 3.2361 | 3.2389 |
| (−0.02, −0.007, −0.472) | 1.2974 | 1.2975 | 3.2222 | 3.2314 |
| (−0.012, 0.024, 0.429) | 1.2971 | 1.2969 | 3.1582 | 3.1772 |
| (−0.051, 0.044, −0.443) | 1.2902 | 1.2903 | 3.2406 | 3.2525 |
| (0.004, 0.116, −0.011) | 1.3184 | 1.3182 | 2.9384 | 2.9384 |
| (−0.02, 0.119, 0.028) | 1.3120 | 1.3120 | 2.9570 | 2.9572 |
| (−0.012, 0.149, −0.071) | 1.3080 | 1.3077 | 3.0736 | 3.0743 |
| (−0.051, 0.169, 0.057) | 1.2812 | 1.2833 | 3.1955 | 3.1945 |
| (0.004, 0.116, 0.239) | 1.2967 | 1.2964 | 3.0678 | 3.0663 |
| (−0.02, 0.119, 0.278) | 1.2820 | 1.2826 | 3.1219 | 3.1250 |
| (−0.012, 0.149, 0.179) | 1.2867 | 1.2891 | 3.1273 | 3.1265 |
| (−0.051, 0.169, 0.307) | 1.2458 | 1.2509 | 3.3373 | 3.3576 |
| (0.129, −0.009, −0.011) | 1.2580 | 1.2578 | 3.0827 | 3.0836 |
| (0.105, −0.007, 0.028) | 1.2749 | 1.2731 | 2.9759 | 2.9735 |
| (0.113, 0.024, −0.071) | 1.2586 | 1.2547 | 3.0274 | 3.0249 |
| (0.074, 0.044, 0.057) | 1.2976 | 1.2952 | 2.8876 | 2.8865 |

Over all the bands, weighted by how near each level is to its edge, the root mean square miss is 3.4 meV. The series doesn't overshoot the calculated edges.

### Valleys and band edges

A valley is a minimum of a band's distance from the gap. Minima with a barrier of under 15 meV between them count as one valley, which is placed at a point of symmetry if it holds one, and its depth is that of its lowest point. These lie within 0.3 eV of their edge. Copies are those that symmetry makes, less any that are joined in that way, and more copies or bands hold more carriers at the same energy.

| Carriers | k | Depth (eV) | Copies | Bands |
| --- | --- | --- | --- | --- |
| holes | (0, 0, 0) | 0.000 | 1 | 1 |
| holes | (0, 0, 0) | 0.057 | 1 | 1 |
| holes | (0.183, 0, −0.458) | 0.135 | 2 | 1 |
| holes | (0, 0.133, 0.5) | 0.226 | 2 | 1 |
| holes | (0.5, 0, 0) | 0.238 | 1 | 1 |
| electrons | (0, 0, 0) | 0.000 | 1 | 1 |

The highest valence band is 0.35 eV wide among the calculated points, and the lowest conduction band 1.73 eV.

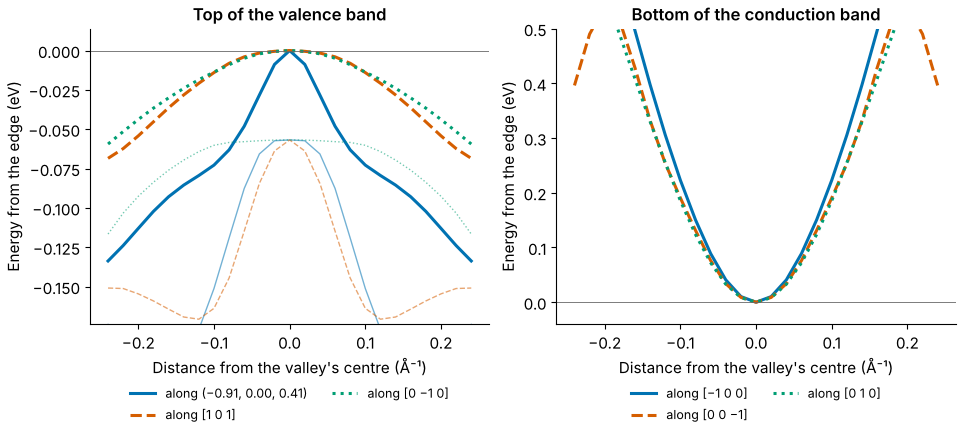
The interpolated bands of Na5SbO (S4) near each edge, in r²SCAN, along the three principal axes of that side's conductivity. Thick lines are the band at the edge, and thin ones any of the next three that come into view. The two panels have their own scales.

The band at the holes' edge, in eV from that edge, through k = (0, 0, 0):

| Distance (Å⁻¹) | Along (−0.91, 0.00, 0.41) | Along [1 0 1] | Along [0 −1 0] |
| --- | --- | --- | --- |
| −0.24 | −0.1337 | −0.0685 | −0.0594 |
| −0.22 | −0.1239 | −0.0623 | −0.0515 |
| −0.20 | −0.1130 | −0.0542 | −0.0438 |
| −0.18 | −0.1022 | −0.0453 | −0.0366 |
| −0.16 | −0.0929 | −0.0364 | −0.0301 |
| −0.14 | −0.0855 | −0.0282 | −0.0240 |
| −0.12 | −0.0794 | −0.0208 | −0.0185 |
| −0.10 | −0.0728 | −0.0140 | −0.0137 |
| −0.08 | −0.0631 | −0.0081 | −0.0090 |
| −0.06 | −0.0481 | −0.0040 | −0.0049 |
| −0.04 | −0.0283 | −0.0016 | −0.0021 |
| −0.02 | −0.0088 | −0.0005 | −0.0006 |
| 0.00 | 0.0000 | 0.0000 | 0.0000 |
| 0.02 | −0.0088 | −0.0005 | −0.0006 |
| 0.04 | −0.0283 | −0.0016 | −0.0021 |
| 0.06 | −0.0481 | −0.0040 | −0.0049 |
| 0.08 | −0.0631 | −0.0081 | −0.0090 |
| 0.10 | −0.0728 | −0.0140 | −0.0137 |
| 0.12 | −0.0794 | −0.0208 | −0.0185 |
| 0.14 | −0.0855 | −0.0282 | −0.0240 |
| 0.16 | −0.0929 | −0.0364 | −0.0301 |
| 0.18 | −0.1022 | −0.0453 | −0.0366 |
| 0.20 | −0.1130 | −0.0542 | −0.0438 |
| 0.22 | −0.1239 | −0.0623 | −0.0515 |
| 0.24 | −0.1337 | −0.0685 | −0.0594 |

Its rise is its mean move away from the gap at ±0.04 Å⁻¹, and a parabola has m/mₑ = 3.81 eV Å² × k² over that rise. These masses are the fitted series' at this one point, and the next section's average over all the warm carriers. A rise that is smaller than the fit's miss of 3.4 meV gives only a rough one.

| Along | Rise (meV) | Mass (mₑ) |
| --- | --- | --- |
| (−0.91, 0.00, 0.41) | 28.30 | 0.22 |
| [1 0 1] | 1.60 | 3.8 |
| [0 −1 0] | 2.10 | 2.9 |

The band at the electrons' edge, in eV from that edge, through k = (0, 0, 0):

| Distance (Å⁻¹) | Along [−1 0 0] | Along [0 0 −1] | Along [0 1 0] |
| --- | --- | --- | --- |
| −0.24 | 0.8833 | 0.3962 | 0.7204 |
| −0.22 | 0.7971 | 0.4900 | 0.6459 |
| −0.20 | 0.7006 | 0.5402 | 0.5677 |
| −0.18 | 0.5987 | 0.5134 | 0.4880 |
| −0.16 | 0.4963 | 0.4284 | 0.4083 |
| −0.14 | 0.3975 | 0.3320 | 0.3300 |
| −0.12 | 0.3057 | 0.2536 | 0.2550 |
| −0.10 | 0.2229 | 0.1905 | 0.1855 |
| −0.08 | 0.1504 | 0.1312 | 0.1237 |
| −0.06 | 0.0889 | 0.0761 | 0.0720 |
| −0.04 | 0.0408 | 0.0338 | 0.0329 |
| −0.02 | 0.0103 | 0.0088 | 0.0084 |
| 0.00 | 0.0000 | 0.0000 | 0.0000 |
| 0.02 | 0.0103 | 0.0088 | 0.0084 |
| 0.04 | 0.0408 | 0.0338 | 0.0329 |
| 0.06 | 0.0889 | 0.0761 | 0.0720 |
| 0.08 | 0.1504 | 0.1312 | 0.1237 |
| 0.10 | 0.2229 | 0.1905 | 0.1855 |
| 0.12 | 0.3057 | 0.2536 | 0.2550 |
| 0.14 | 0.3975 | 0.3320 | 0.3300 |
| 0.16 | 0.4963 | 0.4284 | 0.4083 |
| 0.18 | 0.5987 | 0.5134 | 0.4880 |
| 0.20 | 0.7006 | 0.5402 | 0.5677 |
| 0.22 | 0.7971 | 0.4900 | 0.6459 |
| 0.24 | 0.8833 | 0.3962 | 0.7204 |

Its rises and masses are found in the same way.

| Along | Rise (meV) | Mass (mₑ) |
| --- | --- | --- |
| [−1 0 0] | 40.80 | 0.15 |
| [0 0 −1] | 33.80 | 0.18 |
| [0 1 0] | 32.90 | 0.19 |

### Effective masses

The mass that counts for conduction averages over every valley and band that the carriers occupy. With one time τ between collisions, σ = ne²τ/m, so the calculated σ/τ and n give the tensor 1/m without any knowledge of τ.

For holes at 300 K, BoltzTraP2 returned these densities and conductivities, with σ/τ in 10¹⁶ S/(m s):

| Fermi level into the band (eV) | Holes per cm³ | xx | xy | xz | yy | yz | zz |
| --- | --- | --- | --- | --- | --- | --- | --- |
| −0.230 | 1.05×10¹⁶ | 0.0250 | 0.0000 | −0.0070 | 0.0080 | 0.0000 | 0.0128 |
| −0.210 | 2.28×10¹⁶ | 0.0543 | −0.0001 | −0.0151 | 0.0173 | 0.0001 | 0.0279 |
| −0.190 | 4.95×10¹⁶ | 0.1177 | −0.0002 | −0.0327 | 0.0374 | 0.0002 | 0.0604 |
| −0.170 | 1.07×10¹⁷ | 0.2551 | −0.0005 | −0.0709 | 0.0812 | 0.0004 | 0.1310 |
| −0.150 | 2.32×10¹⁷ | 0.5527 | −0.0010 | −0.1536 | 0.1759 | 0.0009 | 0.2838 |
| −0.130 | 5.03×10¹⁷ | 1.1962 | −0.0023 | −0.3322 | 0.3809 | 0.0019 | 0.6144 |
| −0.110 | 1.09×10¹⁸ | 2.5844 | −0.0049 | −0.7168 | 0.8240 | 0.0041 | 1.3283 |
| −0.090 | 2.35×10¹⁸ | 5.5623 | −0.0105 | −1.5392 | 1.7783 | 0.0089 | 2.8626 |
| −0.070 | 5.05×10¹⁸ | 11.8758 | −0.0223 | −3.2698 | 3.8192 | 0.0191 | 6.1287 |
| −0.050 | 1.08×10¹⁹ | 24.9456 | −0.0463 | −6.7968 | 8.1196 | 0.0404 | 12.9467 |
| −0.030 | 2.25×10¹⁹ | 50.8012 | −0.0924 | −13.5509 | 16.9274 | 0.0834 | 26.6519 |
| −0.010 | 4.54×10¹⁹ | 98.1773 | −0.1712 | −25.1519 | 34.0950 | 0.1649 | 52.4620 |
| +0.010 | 8.73×10¹⁹ | 176.2430 | −0.2844 | −42.1269 | 65.1765 | 0.3056 | 96.6514 |

Between those rows, the 1.0×10¹⁷ holes per cm³ of a net doping of 10¹⁷ have this σ/τ, in the same unit:

```
    0.2379    -0.0005    -0.0661
   -0.0005     0.0757     0.0004
   -0.0661     0.0004     0.1221
```

Dividing by ne²/mₑ = 0.2818, also in that unit, gives 1/m in 1/mₑ:

```
    0.844    -0.002    -0.235
   -0.002     0.269     0.001
   -0.235     0.001     0.433
```

Its principal masses are 1.1 along (0.91, 0.00, −0.41), 3.1 along [1 0 1] and 3.7 along [0 1 0]. The conductivity mass of grains side by side is their harmonic mean, 1.94 mₑ. The Fermi level lies 0.172 eV from the edge, inside the gap, where one parabolic band of free electrons would hold 3.26×10¹⁶ per cm³. The density-of-states mass is therefore (1.00×10¹⁷/3.26×10¹⁶)^(2/3) = 2.11 mₑ.

With four different tenths of the k-points left out of the fit, though never the two at the edges, the conductivity mass is 1.936, 1.963, 1.998 and 1.915. Its largest change, 0.058 mₑ, is taken as the error from the sampling.

For electrons at 300 K, BoltzTraP2 returned these densities and conductivities, with σ/τ in 10¹⁶ S/(m s):

| Fermi level into the band (eV) | Electrons per cm³ | xx | xy | xz | yy | yz | zz |
| --- | --- | --- | --- | --- | --- | --- | --- |
| −0.129 | 1.21×10¹⁶ | 0.2157 | 0.0000 | −0.0004 | 0.1731 | 0.0000 | 0.1832 |
| −0.109 | 2.62×10¹⁶ | 0.4662 | 0.0001 | −0.0008 | 0.3743 | 0.0000 | 0.3961 |
| −0.089 | 5.64×10¹⁶ | 1.0046 | 0.0001 | −0.0017 | 0.8065 | 0.0000 | 0.8534 |
| −0.069 | 1.21×10¹⁷ | 2.1502 | 0.0003 | −0.0035 | 1.7262 | 0.0001 | 1.8268 |
| −0.049 | 2.55×10¹⁷ | 4.5389 | 0.0006 | −0.0070 | 3.6439 | 0.0002 | 3.8571 |
| −0.029 | 5.26×10¹⁷ | 9.3300 | 0.0012 | −0.0128 | 7.4911 | 0.0005 | 7.9323 |
| −0.009 | 1.04×10¹⁸ | 18.3133 | 0.0023 | −0.0199 | 14.7069 | 0.0011 | 15.5835 |
| +0.011 | 1.92×10¹⁸ | 33.5673 | 0.0037 | −0.0212 | 26.9707 | 0.0021 | 28.6033 |
| +0.031 | 3.27×10¹⁸ | 56.5958 | 0.0047 | −0.0023 | 45.5207 | 0.0038 | 48.3054 |
| +0.051 | 5.14×10¹⁸ | 87.7052 | 0.0035 | 0.0539 | 70.6620 | 0.0061 | 74.9411 |
| +0.071 | 7.54×10¹⁸ | 126.2540 | −0.0027 | 0.1677 | 101.9480 | 0.0092 | 107.8330 |
| +0.091 | 1.04×10¹⁹ | 171.3160 | −0.0162 | 0.3671 | 138.6770 | 0.0130 | 145.8940 |
| +0.111 | 1.38×10¹⁹ | 222.0930 | −0.0374 | 0.6723 | 180.2100 | 0.0122 | 188.0060 |
| +0.131 | 1.77×10¹⁹ | 277.9710 | −0.0614 | 1.0878 | 226.0260 | −0.0049 | 233.2150 |
| +0.151 | 2.21×10¹⁹ | 338.5740 | −0.0850 | 1.6421 | 275.7330 | −0.0357 | 280.9010 |
| +0.171 | 2.70×10¹⁹ | 403.5700 | −0.1137 | 2.3870 | 329.0000 | −0.0686 | 330.8240 |

Between those rows, the 1.0×10¹⁷ electrons per cm³ of a net doping of 10¹⁷ have this σ/τ, in the same unit:

```
    1.7795     0.0002    -0.0029
    0.0002     1.4286     0.0001
   -0.0029     0.0001     1.5118
```

Dividing by ne²/mₑ = 0.2818, also in that unit, gives 1/m in 1/mₑ:

```
    6.315     0.001    -0.010
    0.001     5.070     0.000
   -0.010     0.000     5.365
```

Its principal masses are 0.16 along [1 0 0], 0.19 along [0 0 1] and 0.20 along [0 1 0]. The conductivity mass of grains side by side is their harmonic mean, 0.179 mₑ. The Fermi level lies 0.074 eV from the edge, inside the gap, where one parabolic band of free electrons would hold 1.39×10¹⁸ per cm³. The density-of-states mass is therefore (1.00×10¹⁷/1.39×10¹⁸)^(2/3) = 0.173 mₑ.

With four different tenths of the k-points left out of the fit, though never the two at the edges, the conductivity mass is 0.1783, 0.1795, 0.1793 and 0.1801. Its largest change, 9.9×10⁻⁴ mₑ, is taken as the error from the sampling. BoltzTraP2's four fits and sums, for both carriers, took 47 s on 4 CPUs (AMD EPYC).

Hotter carriers reach further from the edge, where a band is no longer a parabola and other valleys begin:

| Carriers | T (K) | Lightest | Middle | Heaviest | Conductivity mass | Density-of-states mass |
| --- | --- | --- | --- | --- | --- | --- |
| holes | 300 | 1.05 | 3.06 | 3.72 | 1.94 | 2.11 |
| holes | 600 | 1.86 | 4.06 | 4.32 | 2.95 | 2.75 |
| holes | 900 | 2.69 | 5.37 | 5.60 | 4.07 | 3.25 |
| electrons | 300 | 0.158 | 0.186 | 0.197 | 0.179 | 0.173 |
| electrons | 600 | 0.173 | 0.206 | 0.214 | 0.196 | 0.181 |
| electrons | 900 | 0.188 | 0.227 | 0.233 | 0.214 | 0.190 |

### The undoped crystal

A band holds carriers as N = 2(m kT/2πħ²)^(3/2) levels at its edge would, with m the density-of-states mass above. Heat then excites nᵢ = √(N_c N_v) exp(−E_g/2kT) of each kind. The gap is 1.363 + 0.716 = 2.079 eV, with the correction from the dielectric-dependent hybrid of r²SCAN, and is kept at its value for atoms at rest. Hybrids differ in how much exact exchange they mix in, and so in the gap. In the calculation of this polymorph's optics, HSE06 widens it by 1.418 − 1.331 = 0.087 eV. That would multiply nᵢ at 300 K by exp((0.716 − 0.087) eV/2kT), which is about 1.9×10⁵, and shows how uncertain nᵢ is.

| T (K) | N_c (per cm³) | N_v (per cm³) | E_g/2kT | nᵢ (per cm³) | Fermi level above the valence top (eV) |
| --- | --- | --- | --- | --- | --- |
| 300 | 1.81×10¹⁸ | 7.70×10¹⁹ | 40.22 | 40.4 | 1.088 |
| 600 | 5.47×10¹⁸ | 3.24×10²⁰ | 20.11 | 7.79×10¹⁰ | 1.145 |
| 900 | 1.08×10¹⁹ | 7.65×10²⁰ | 13.41 | 1.37×10¹⁴ | 1.205 |

### The Hall effect

With one kind of carrier alone, a Hall measurement gives n/r in place of the carriers' density n. With one time between collisions, the factor r is 1 for a single parabolic band, and departs from it where bands are warped or where light and heavy carriers conduct together. The sums were taken on a mesh of 81×77×33. For each carrier, S is the sum of v²(−∂f/∂E) along an axis, in 1/mₑ, and A is that of the slopes times the band's curvature in the plane of two axes, in 1/mₑ². For a field along axis 3, r₃ = A₁₂/(S₁S₂), and likewise for the others. None is given where the carriers would have to move along an axis with a mass over 3, since they would hop. A time that changes with energy would raise r. The fit and these sums took 43 s on 16 CPUs (AMD EPYC).

For electrons, axes 1, 2 and 3 lie along [−1 0 0], [0 0 1] and [0 −1 0].

| T (K) | Per cm³ | S₁ | S₂ | S₃ | A₂₃ | A₁₃ | A₁₂ | r₁ | r₂ | r₃ |
| --- | --- | --- | --- | --- | --- | --- | --- | --- | --- | --- |
| 300 | 10¹⁷ | 6.312 | 5.356 | 5.066 | 27.20 | 32.07 | 33.90 | 1.00 | 1.00 | 1.00 |
| 300 | 10¹⁹ | 5.841 | 4.978 | 4.724 | 23.62 | 27.68 | 29.21 | 1.00 | 1.00 | 1.00 |
| 300 | 10²⁰ | 4.422 | 3.688 | 3.542 | 13.08 | 15.68 | 16.29 | 1.00 | 1.00 | 1.00 |
| 600 | 10¹⁷ | 5.771 | 4.857 | 4.660 | 22.91 | 27.17 | 28.39 | 1.01 | 1.01 | 1.01 |
| 600 | 10¹⁹ | 5.481 | 4.570 | 4.441 | 20.56 | 24.59 | 25.37 | 1.01 | 1.01 | 1.01 |
| 600 | 10²⁰ | 4.348 | 3.560 | 3.466 | 12.48 | 15.17 | 15.60 | 1.01 | 1.01 | 1.01 |
| 900 | 10¹⁷ | 5.314 | 4.399 | 4.293 | 19.37 | 23.28 | 23.97 | 1.03 | 1.02 | 1.03 |
| 900 | 10¹⁹ | 5.124 | 4.206 | 4.140 | 17.88 | 21.64 | 22.09 | 1.03 | 1.02 | 1.03 |

### Limits

A mass's error bar is its largest change when a tenth of the k-points is left out of the fit. That covers the sampling alone, and not the functional or the model. Along [1 0 1] and [0 1 0] the holes' mass is over 3, so their motion that way would be by hopping, and band transport's values along it aren't to be believed. Spin–orbit coupling is left out of S4, though heavy elements make up much of a band edge in the run that relaxed the cell, so that side's mass is uncertain. No Boltzmann mobility is given. It would need the static permittivity and the elastic constants of this cell from DFT. Whether the crystal can be doped is a question for its defects.

## Thermoelectric transport in Na5SbO (S4)

The bands are VASP's, in r²SCAN, with a Hubbard U where the polymorph has one.

The values are those of state S4, which stands for the polymorph. The bands, and any rates of scattering, are those of the calculation of the carriers.

### From the bands alone

The Seebeck coefficient S is the mean entropy that a carrier takes with it, over its charge. It depends on how the time between collisions changes with energy, and not on its size, so with few carriers, all of one kind, the bands nearly settle it. Rigid bands are filled to each doping. Two simple models show how much it hangs on the scattering: one time for all carriers, and a rate in proportion to the density of states, as sound waves give. σ/τ is the conductivity for each second of that one time. A mean S is tr(σS)/tr σ, in which each direction counts by its conductivity, so off-diagonal terms can put it outside the three entries shown. The second model's rate can turn the sign of S, which is that model's doing and no prediction. Where heat excites about as many carriers as the doping gives, electrons and holes cancel in S, which then hangs on the gap and on the ratio of their times.

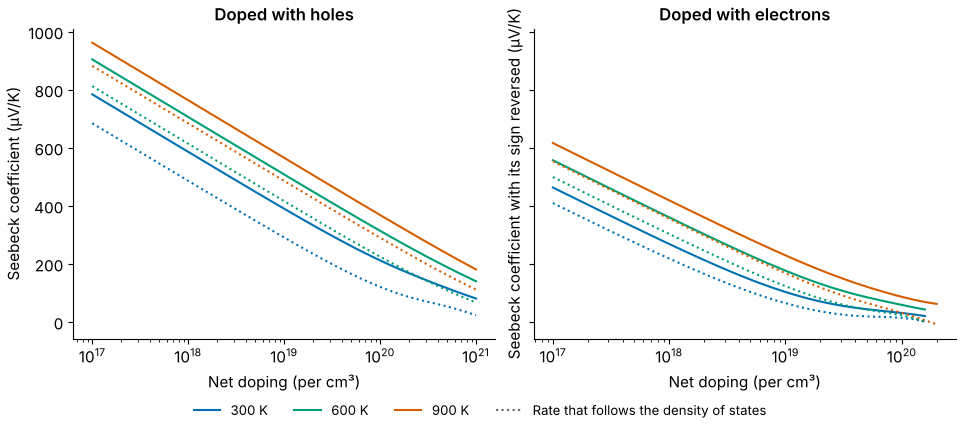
The Seebeck coefficient of Na5SbO (S4) from its bands alone, for grains side by side. Solid lines give every carrier the same time between collisions, and dotted ones a rate of scattering in proportion to the density of states.

With holes, BoltzTraP2's sums give the following, with S in μV/K:

| T (K) | Net doping per cm³ | Fermi level into the band (eV) | S xx | S yy | S zz | Mean S | Mean S in the second model | σ/τ (S/(m s)) |
| --- | --- | --- | --- | --- | --- | --- | --- | --- |
| 300 | 10¹⁷ | −0.172 | +778 | +827 | +798 | +784 | +684 | 1.45×10¹⁵ |
| 300 | 3×10¹⁷ | −0.143 | +683 | +733 | +704 | +690 | +590 | 4.36×10¹⁵ |
| 300 | 10¹⁸ | −0.112 | +580 | +629 | +600 | +586 | +486 | 1.45×10¹⁶ |
| 300 | 3×10¹⁸ | −0.084 | +486 | +535 | +506 | +492 | +392 | 4.33×10¹⁶ |
| 300 | 10¹⁹ | −0.052 | +384 | +433 | +403 | +390 | +291 | 1.43×10¹⁷ |
| 300 | 3×10¹⁹ | −0.022 | +294 | +341 | +311 | +301 | +203 | 4.15×10¹⁷ |
| 300 | 10²⁰ | +0.014 | +206 | +247 | +216 | +212 | +121 | 1.27×10¹⁸ |
| 300 | 3×10²⁰ | +0.056 | +141 | +171 | +139 | +145 | +71 | 3.37×10¹⁸ |
| 300 | 10²¹ | +0.122 | +78 | +97 | +72 | +81 | +23 | 9.29×10¹⁸ |
| 600 | 10¹⁷ | −0.418 | +900 | +925 | +905 | +904 | +812 | 9.54×10¹⁴ |
| 600 | 3×10¹⁷ | −0.361 | +805 | +831 | +810 | +810 | +718 | 2.86×10¹⁵ |
| 600 | 10¹⁸ | −0.299 | +702 | +727 | +707 | +706 | +614 | 9.53×10¹⁵ |
| 600 | 3×10¹⁸ | −0.242 | +607 | +633 | +612 | +612 | +519 | 2.86×10¹⁶ |
| 600 | 10¹⁹ | −0.179 | +504 | +529 | +509 | +508 | +416 | 9.50×10¹⁶ |
| 600 | 3×10¹⁹ | −0.122 | +410 | +435 | +415 | +415 | +323 | 2.83×10¹⁷ |
| 600 | 10²⁰ | −0.057 | +310 | +333 | +314 | +314 | +225 | 9.20×10¹⁷ |
| 600 | 3×10²⁰ | +0.007 | +223 | +241 | +226 | +227 | +143 | 2.60×10¹⁸ |
| 600 | 10²¹ | +0.090 | +138 | +145 | +143 | +140 | +67 | 7.42×10¹⁸ |
| 900 | 10¹⁷ | −0.693 | +959 | +968 | +967 | +962 | +882 | 6.92×10¹⁴ |
| 900 | 3×10¹⁷ | −0.608 | +865 | +873 | +872 | +868 | +788 | 2.08×10¹⁵ |
| 900 | 10¹⁸ | −0.515 | +761 | +769 | +768 | +764 | +684 | 6.92×10¹⁵ |
| 900 | 3×10¹⁸ | −0.430 | +667 | +675 | +674 | +669 | +590 | 2.07×10¹⁶ |
| 900 | 10¹⁹ | −0.336 | +563 | +571 | +570 | +566 | +486 | 6.91×10¹⁶ |
| 900 | 3×10¹⁹ | −0.250 | +469 | +477 | +476 | +471 | +392 | 2.06×10¹⁷ |
| 900 | 10²⁰ | −0.155 | +366 | +373 | +373 | +369 | +290 | 6.79×10¹⁷ |
| 900 | 3×10²⁰ | −0.066 | +275 | +280 | +282 | +277 | +201 | 1.96×10¹⁸ |
| 900 | 10²¹ | +0.042 | +180 | +179 | +188 | +181 | +112 | 5.84×10¹⁸ |

With four different tenths of the k-points left out of the fit, the mean S at 300 K and 10¹⁹ holes per cm³ is +389.8, +390.6, +391.8 and +389.6.

With electrons, BoltzTraP2's sums give the following, with S in μV/K:

| T (K) | Net doping per cm³ | Fermi level into the band (eV) | S xx | S yy | S zz | Mean S | Mean S in the second model | σ/τ (S/(m s)) |
| --- | --- | --- | --- | --- | --- | --- | --- | --- |
| 300 | 10¹⁷ | −0.074 | −463 | −463 | −463 | −463 | −410 | 1.57×10¹⁶ |
| 300 | 3×10¹⁷ | −0.045 | −369 | −370 | −370 | −369 | −317 | 4.71×10¹⁶ |
| 300 | 10¹⁸ | −0.010 | −268 | −269 | −269 | −269 | −218 | 1.56×10¹⁷ |
| 300 | 3×10¹⁸ | +0.027 | −182 | −183 | −182 | −182 | −137 | 4.61×10¹⁷ |
| 300 | 10¹⁹ | +0.088 | −104 | −105 | −101 | −103 | −65 | 1.46×10¹⁸ |
| 300 | 3×10¹⁹ | +0.182 | −58 | −57 | −54 | −56 | −26 | 3.88×10¹⁸ |
| 300 | 10²⁰ | +0.365 | −30 | −29 | −34 | −31 | −14 | 1.09×10¹⁹ |
| 600 | 10¹⁷ | −0.207 | −558 | −558 | −555 | −557 | −499 | 1.44×10¹⁶ |
| 600 | 3×10¹⁷ | −0.149 | −464 | −464 | −461 | −463 | −405 | 4.30×10¹⁶ |
| 600 | 10¹⁸ | −0.085 | −361 | −362 | −358 | −360 | −303 | 1.43×10¹⁷ |
| 600 | 3×10¹⁸ | −0.022 | −270 | −270 | −267 | −269 | −213 | 4.24×10¹⁷ |
| 600 | 10¹⁹ | +0.060 | −178 | −178 | −174 | −177 | −123 | 1.36×10¹⁸ |
| 600 | 3×10¹⁹ | +0.167 | −110 | −109 | −107 | −109 | −61 | 3.75×10¹⁸ |
| 600 | 10²⁰ | +0.356 | −61 | −58 | −57 | −59 | −23 | 1.07×10¹⁹ |
| 900 | 10¹⁷ | −0.363 | −618 | −618 | −613 | −616 | −553 | 1.32×10¹⁶ |
| 900 | 3×10¹⁷ | −0.277 | −524 | −523 | −519 | −522 | −459 | 3.94×10¹⁶ |
| 900 | 10¹⁸ | −0.182 | −421 | −420 | −415 | −419 | −356 | 1.31×10¹⁷ |
| 900 | 3×10¹⁸ | −0.093 | −328 | −328 | −323 | −326 | −264 | 3.90×10¹⁷ |
| 900 | 10¹⁹ | +0.016 | −232 | −231 | −226 | −229 | −168 | 1.27×10¹⁸ |
| 900 | 3×10¹⁹ | +0.139 | −154 | −153 | −148 | −152 | −93 | 3.56×10¹⁸ |
| 900 | 10²⁰ | +0.336 | −93 | −90 | −75 | −87 | −32 | 1.01×10¹⁹ |

With four different tenths of the k-points left out of the fit, the mean S at 300 K and 10¹⁹ electrons per cm³ is −102.4, −103.9, −103.4 and −104.3.

### Limits

The error bar on a Seebeck coefficient from the bands alone is its largest change when a tenth of the k-points is left out of the fit. That covers the sampling alone, and not the functional or the model. Along [1 0 1] and [0 1 0] the holes' mass is over 3, so their motion that way would be by hopping, and band transport's values along it aren't to be believed. Spin–orbit coupling is left out of S4, though heavy elements make up much of a band edge in the run that relaxed the cell, so that side's mass is uncertain. No power factor is given. It would need the static permittivity and the elastic constants of this cell from DFT. The bands are taken as rigid, and as they are at 0 K. Whether the crystal can be doped so far, or survives these temperatures, isn't decided here.
